# Simulated properties of Li4Fe2SnBr14, polymorph S72

The nominal charges in Li4Fe2SnBr14 are Li +1, Fe +3, Sn +4 and Br -1. A structure search gave the polymorphs and their orderings their names. “The learned potential” is the interatomic potential of that search. Our DFT code, like VASP, is a plane-wave DFT code. r²SCAN+EpsX is a hybrid whose share of exact exchange is set by the crystal's calculated ε∞. These logs supplement a report on the compound, whose other calculations supply the inputs that aren't derived here.

S72, an ordered state, as relaxed in r²SCAN+rVV10 with no U, in fractional coordinates:
P-1; a 6.426, b 6.520, c 13.690, α 76.6, β 81.7, γ 86.1
Li 2i 0.503 0.644 0.213
Li 2i 0.504 0.073 0.353
Fe 2i 0.497 0.210 0.082
Sn 1h 0.500 0.500 0.500
Br 2i 0.266 0.416 0.373
Br 2i 0.738 0.999 0.780
Br 2i 0.258 0.276 0.655
Br 2i 0.726 0.885 0.050
Br 2i 0.260 0.835 0.514
Br 2i 0.728 0.450 0.921
Br 2i 0.262 0.707 0.811
Li has 6 Br at 2.67–2.72 Å; Fe has 6 Br at 2.45–2.69 Å; Sn has 6 Br at 2.61–2.64 Å.
By those neighbours, the Li polyhedra share edges with one another and form chains; the Fe polyhedra share edges with one another and form chains; no two Sn share an anion. All the bonds between cations and anions together form sheets.

A calculation below may use another cell or other axes, or relax the structure again.

## Magnetism of Li4Fe2SnBr14, polymorph S72

These runs look for the magnetic ground state. They fix a Hubbard U, try several fillings of the open shells, and go on to compare spin orders where there are any to compare.

Starting structure, polymorph S72, as r²SCAN+rVV10 relaxed it
atoms  volume (Å³ an atom)
21     26.270

Our DFT code, linear response in r²SCAN+U, polymorph S72, in a first state, with U in = Fe 4.0 eV, cell repeated 2×1×1
Crystal: 42 atoms, lattice volume = 1103.339 Å³
Fe (atom 4 and its equivalents): n₀ = 5.9422, χ₀ = -0.3021 eV⁻¹, χ = -0.1356 eV⁻¹, U = 4.063 eV

Our DFT code, linear response in r²SCAN+U, polymorph S72, in the lowest state of the search below, with U in = Fe 4.06 eV, cell repeated 2×1×1
Crystal: 42 atoms, lattice volume = 1103.339 Å³
Fe (atom 4 and its equivalents): n₀ = 5.9408, χ₀ = -0.3011 eV⁻¹, χ = -0.1355 eV⁻¹, U = 4.061 eV

U by element, polymorph S72. The U used comes from the state before the last search, as the mean over that element's sites, and the last column is how far it moves when recalculated in that search's lowest state
element  U used (eV)  from             change (eV)
Fe       4.06         linear response  0.0

Occupation-matrix control in r²SCAN+U, polymorph S72, Fe with 5 electrons: 5 of 5 starts converged (the shell has 1 high-spin filling), and the lowest 5 are listed
start                        above lowest (eV an ion)  gap (eV)  moments (μB)
↑ z2 xz yz x2-y2 xy, ↓ none  0.0000                    1.78      Fe +4.01,+4.01 Br |m| 0.00 to 0.17
↑ z2 xz yz xy, ↓ yz          0.5740                    0.00      Fe +3.41,+3.41 Br |m| 0.01 to 0.15
↑ z2 xz yz xy, ↓ xy          0.6031                    0.00      Fe +3.40,+3.40 Br |m| 0.01 to 0.12
↑ xz yz xy, ↓ xz xy          2.0177                    0.67      Fe +0.84,+0.84
↑ xz yz xy, ↓ yz xy          2.0216                    0.78      Fe +0.89,+0.89

Our DFT code, U-ramping in r²SCAN+U, polymorph S72 (some columns)
ramp step   1: up U = 0.0000 eV  F+E_penalty+E_count = -54954.20959383 eV  (n_scf = 22, accepted)
ramp step   2: up U = 0.2500 eV  F+E_penalty+E_count = -54954.01548800 eV  (n_scf = 11, accepted)
ramp step   3: up U = 0.5000 eV  F+E_penalty+E_count = -54953.82361735 eV  (n_scf = 11, accepted)
ramp step   4: up U = 1.0000 eV  F+E_penalty+E_count = -54953.44659649 eV  (n_scf = 12, accepted)
ramp step   5: up U = 1.5000 eV  F+E_penalty+E_count = -54953.07848838 eV  (n_scf = 12, accepted)
ramp step   6: up U = 2.2500 eV  F+E_penalty+E_count = -54952.54264598 eV  (n_scf = 13, accepted)
ramp step   7: up U = 3.0000 eV  F+E_penalty+E_count = -54952.02542692 eV  (n_scf = 13, accepted)
ramp step   8: up U = 3.7500 eV  F+E_penalty+E_count = -54951.52536243 eV  (n_scf = 14, accepted)
ramp step   9: up U = 4.0600 eV  F+E_penalty+E_count = -54951.32328959 eV  (n_scf = 13, accepted)

The routes to the ground state at that U, polymorph S72. Each is named for its start, which the run is free to leave. The fillings tried have the nominal charge's count of electrons, or one within an electron of it. Where none of them beat the state that the search began with, an element's lowest filling is that state's
route                          E (eV)        gap (eV)  moments (μB)
lowest of all                  -54951.32329  1.782     Fe +4.01,+4.01 Br |m| 0.00 to 0.17
each element's lowest filling  -54951.32329  1.781     Fe +4.01,+4.01 Br |m| 0.00 to 0.17
Our code's search              -54951.32329  1.781     Fe +4.01,+4.01 Br |m| 0.00 to 0.17
U-ramping                      -54951.32329  1.782     Fe +4.01,+4.01 Br |m| 0.00 to 0.17

The state that goes on, after relaxation of the cell and atoms in r²SCAN+U+D4, polymorph S72
state      atoms  volume (Å³ an atom)  space group  E (eV)        gap (eV)  moments (μB)
filling 1  21     26.526               C2/m         -54953.18283  1.772     Fe +4.03,+4.03 Br |m| 0.00 to 0.17

The primitive cell to which the supercells and wavevectors below refer, and its spins, polymorph S72
a =   6.3258  -0.2934  -0.4424  (Å; length 6.348)
b =   0.1767   6.5436   0.0422  (Å; length 6.546)
c =   1.0331   3.1473  13.3951  (Å; length 13.799)
element  fractional position   moment (μB)
Fe       0.5005 0.2118 0.0769  +4.03
Fe       0.5003 0.7888 0.9227  +4.03

Collinear spin orders in r²SCAN+U, polymorph S72: the lowest 14 of 26, each against parallel spins in its own supercell (rows of the matrix on the primitive cell)
supercell    spins     above parallel (meV a primitive cell)  gap (eV)
101/010/002  uddu      -4.024                                 1.81
200/010/001  uudd      -3.894                                 1.83
101/013/004  uuddduud  -1.311                                 1.79
101/011/003  uududd    -1.241                                 1.77
102/012/003  ududdu    -1.160                                 1.79
103/012/004  udduuddu  -0.988                                 1.83
101/012/003  ududdu    -0.906                                 1.80
103/013/004  uuuddddu  -0.823                                 1.77
100/011/002  uudd      -0.713                                 1.81
100/011/003  uuuddd    -0.547                                 1.79
100/011/002  uddu      -0.489                                 1.81
100/012/003  ududdu    -0.451                                 1.79
101/011/002  uudd      0.176                                  1.82
101/011/002  uddu      0.309                                  1.81

The order that is called the lowest from here on, polymorph S72
uddu in 101/010/002

Heisenberg fit, E = −Σ J s·s′ over pairs of unit spins within 12.0 Å, polymorph S72: 26 orders, rms energy 2.439 meV, rms miss of an order that is left out 0.024 meV
pair   distance (Å)  pairs a cell  J (meV)  error (meV)
Fe–Fe  3.87–3.87     2             1.656    0.004
Fe–Fe  6.35–6.35     2             -0.123   0.003
Fe–Fe  6.55–6.55     2             -0.355   0.003
Fe–Fe  7.38–7.38     2             -0.474   0.003
Fe–Fe  7.49–7.49     2             -0.041   0.004
Fe–Fe  9.03–9.03     2             0.003    0.003
Fe–Fe  9.21–9.21     2             -0.336   0.003
Fe–Fe  10.03–10.04   2             -0.025   0.003
Fe–Fe  11.34–11.34   1             -0.074   0.006
Fe–Fe  11.77–11.77   2             0.002    0.004
Fe–Fe  11.97–11.98   2             -0.001   0.004

Our DFT code, HSE06, polymorph S72, the lowest order, run in supercell 101/010/002
Crystal: 42 atoms, lattice volume = 1114.103 Å³
Magnetization: 0.0000 μB (156.0000 up, 156.0000 down)
Absolute magnetization: 20.1661 μB (∫|ρ↑−ρ↓|, with the PAW one-centre terms)
E sigma→0 (E₀):  -109636.886044 eV

Our DFT code, HSE06, polymorph S72, a rival (uu in 100/010/001), run in supercell 101/010/002
Crystal: 42 atoms, lattice volume = 1114.103 Å³
Magnetization: 20.0000 μB (166.0000 up, 146.0000 down)
Absolute magnetization: 20.2575 μB (∫|ρ↑−ρ↓|, with the PAW one-centre terms)
E sigma→0 (E₀):  -109636.878295 eV

That rival above the lowest order, polymorph S72. It is the closest among the orders that fit one supercell with the lowest, kept their moments before the hybrid and differ from it in the fitted pairs' alignments. The hybrid's difference is rounded to a hundredth of a meV
functional  meV a primitive cell
r²SCAN+U    4.024
HSE06       3.870
other orders that lie below that rival in r²SCAN+U and weren't run in HSE06: 11, the nearest within 0.130 meV of the lowest

Classical Monte Carlo on the fitted couplings, without anisotropy, polymorph S72. The order parameter m is the root of the spins' share in their strongest wavevector, and the other columns are the largest cell's. χ is from the net moment's mean square with nothing subtracted, so in a cell with a net moment it grows with the cell
T (K)  m, 512 spins  m, 1200 spins  m, 4096 spins  C (k_B a spin)  χ (μB/T a spin)  net moment / saturation  wavevector
2.98   0.885         0.873          0.877          1.09            0.166            0.005                    0.5 0 0.5
3.95   0.834         0.832          0.829          1.36            0.177            0.006                    0.5 0 0.5
5      0.790         0.774          0.782          1.35            0.151            0.006                    0.5 0 0.5
6.48   0.710         0.686          0.696          1.26            0.166            0.008                    0.5 0 0.5
8.6    0.554         0.493          0.495          1.68            0.195            0.010                    0.5 0 0.5
10.6   0.321         0.259          0.164          1.57            0.219            0.012                    0.5 0 0.375
14.1   0.190         0.136          0.083          0.68            0.203            0.013                    0.5 0.062 0.5
18.7   0.157         0.112          0.067          0.38            0.157            0.013                    0.5 0.062 0.625
23.1   0.148         0.102          0.060          0.25            0.159            0.014                    0.438 0 0.125

Peaks in that Monte Carlo, polymorph S72
spins  peak of m's variance (K)  maximum of smoothed C (K)  its height (k_B a spin)
512    9.4                       9.23                       1.81
1200   8.77                      9.23                       1.87
4096   9.51                      9.9                        2.14
peak of m's variance for 8 sets of couplings drawn from the fit's errors, each cooled through half as many temperatures, 512 spins (K): 9.39, 9.41, 9.36, 9.19, 9.54, 9.55, 9.14, 9.13
their standard deviation (K): 0.17
m at the lowest temperature (0.473 K), from the smallest cell to the largest: 0.982, 0.982, 0.982
the largest cell's strongest wavevector at the 45 temperatures below the peak: 0.5 0 0.5 at 45
its highest m there: 0.982

The lowest order after its own relaxation in r²SCAN+U+D4, polymorph S72. A supercell has its own k-mesh, so this energy doesn't compare with the primitive cell's
state         atoms  volume (Å³ an atom)  space group  E (eV)         gap (eV)  moments (μB)
lowest order  42     26.526               C2/m         -109906.38169  1.857     Fe +4.02,-4.02,-4.02,+4.02 Br |m| 0.00 to 0.17



Our DFT code, the lowest of the runs with spin–orbit coupling, polymorph S72. Fully relativistic potentials give this energy a zero of its own.
r²SCAN+U gives a shell that isn't half full too little orbital moment, in an f shell by several times, so its orbital and total moments here are unreliable
Magnetization: |M| = 0.0000 μB,  M = (+0.0000, +0.0000, +0.0000) μB
E sigma→0 (E₀):  -109781.371621 eV
--- Hubbard shell moments (per corrected site; Tr N in electrons; μ in μ_B) ---
  shell 0 (Fe): Tr N=5.9382  μ_S=(-1.9991, +3.5043, +0.1886)  μ_L=(-0.0373, +0.0653, +0.0034)  μ=(-2.0364, +3.5695, +0.1920)
  shell 1 (Fe): Tr N=5.9382  μ_S=(+1.9991, -3.5043, -0.1886)  μ_L=(+0.0373, -0.0652, -0.0035)  μ=(+2.0364, -3.5695, -0.1921)
  shell 2 (Fe): Tr N=5.9382  μ_S=(+1.9991, -3.5043, -0.1886)  μ_L=(+0.0373, -0.0653, -0.0034)  μ=(+2.0364, -3.5695, -0.1920)
  shell 3 (Fe): Tr N=5.9382  μ_S=(-1.9991, +3.5043, +0.1886)  μ_L=(-0.0373, +0.0652, +0.0035)  μ=(-2.0364, +3.5695, +0.1921)

Classical Monte Carlo on the fitted couplings, with an anisotropy of 0.0000, 0.6696, 0.7796 meV a spin (the principal values over the cell's 4 spins), polymorph S72. The order parameter m is the root of the spins' share in their strongest wavevector, and the other columns are the largest cell's. χ is from the net moment's mean square with nothing subtracted, so in a cell with a net moment it grows with the cell
T (K)  m, 512 spins  m, 1200 spins  m, 4096 spins  C (k_B a spin)  χ (μB/T a spin)  net moment / saturation  wavevector
3.93   0.923         0.923          0.923          1.19            0.132            0.005                    0.5 0 0.5
5      0.899         0.899          0.898          1.26            0.125            0.006                    0.5 0 0.5
6.46   0.863         0.863          0.862          1.24            0.133            0.007                    0.5 0 0.5
8.57   0.797         0.795          0.795          1.46            0.151            0.009                    0.5 0 0.5
10.6   0.699         0.700          0.698          1.65            0.163            0.010                    0.5 0 0.5
14.1   0.236         0.177          0.110          0.99            0.175            0.012                    0.5 0 0.375
18.7   0.163         0.113          0.068          0.45            0.191            0.014                    0.5 0.062 0.5
23.1   0.149         0.103          0.062          0.22            0.157            0.014                    0.5 0.062 0.125
30.6   0.143         0.098          0.056          0.14            0.105            0.014                    0.438 0 0.25

Peaks in that Monte Carlo, polymorph S72
spins  peak of m's variance (K)  maximum of smoothed C (K)  its height (k_B a spin)
512    12.79                     12.2                       2.63
1200   13.1                      12.2                       2.59
4096   13.09                     12.2                       2.70
peak of m's variance for 8 sets of couplings drawn from the fit's errors, each cooled through half as many temperatures, 512 spins (K): 13.17, 12.66, 12.09, 13.58, 12.98, 12.31, 13.5, 13.31
their standard deviation (K): 0.55
m at the lowest temperature (1.18 K), from the smallest cell to the largest: 0.979, 0.979, 0.979
the largest cell's strongest wavevector at the 37 temperatures below the peak: 0.5 0 0.5 at 37
its highest m there: 0.979

Our DFT code, high-frequency dielectric tensor by linear response in HSE06, polymorph S72, and the hybrid's share of exact exchange
  3.320    0.091    0.040
  0.091    4.073   -0.027
  0.040   -0.027    3.907
3 / trace = 3 / 11.301 = 0.265
Our DFT code warned that the k-mesh looks too coarse for this response.

On the structure relaxed in r2SCAN+EpsX+D4, polymorph S72 (42 atoms, C2/m, 25.952 Å³ an atom). The gaps are between the points of a coarse k-mesh, and so are upper limits
method and order                E (eV)         gap (eV)  net moment (μB)  moments (μB)
r2SCAN+EpsX+D4, lowest order    -109891.24724  3.907     0.0              Fe +4.13,-4.13,-4.13,+4.13 Br |m| 0.00 to 0.16
r2SCAN+EpsX+D4, parallel spins  -109891.23643  3.801     20.0             Fe +4.13,+4.13,+4.13,+4.13 Br |m| 0.00 to 0.16
HSE06+D4, lowest order          -109645.54063  2.6       0.0              Fe +4.03,-4.03,-4.03,+4.03 Br |m| 0.00 to 0.17

The lowest order's own cell after that relaxation, and its moments over 0.3 μB, polymorph S72
a =   0.1835   6.4906   0.0444  (Å; length 6.493)
b = -12.5604   0.5668   0.8878  (Å; length 12.605)
c =  -5.4432  -3.0789  13.7084  (Å; length 15.067)
element  fractional position   moment (μB)
Fe       0.2896 0.2105 0.0786  +4.12
Fe       0.7107 0.7893 0.9210  -4.12
Fe       0.2896 0.7105 0.0786  -4.12
Fe       0.7107 0.2893 0.9210  +4.12

### Limits

An order is the lowest only among the collinear ones that were tried, and on the one state of the open shells that they started from. Any temperature is for classical spins with fitted couplings. For an open f shell that isn't half filled, those leave out the shell's large anisotropy, and the temperature is no prediction.

## Charges and bonding of Li4Fe2SnBr14 in polymorph S72

It is one ordered structure, in space group P-1.

Bader's analysis divides space at the surfaces across which the electron density has no gradient, so that each nucleus has a basin. The basins were found in the density of all electrons, rebuilt from the projector-augmented waves, with the weights of Yu and Trinkle in critic2. The smooth valence density was then added up in them, since a grid can't resolve the cusps at the nuclei.

The cell has 21 atoms, and these vectors in Å, which fix the axes x, y and z and all fractional coordinates: a₁ = (6.4254, -0.0195, -0.0287); a₂ = (0.4605, 6.5035, -0.0042); a₃ = (2.0429, 3.0518, 13.1887). The density is that of r²SCAN+rVV10 in VASP at 600 eV, on a 4×4×2 mesh of k-points, and is tabulated on a grid of 108×120×240 points. A Hubbard U − J of 2.2 eV on the d shell of Fe is added, as calculated in VASP for this composition, chosen within the range tried to match HSE06's moment, and the structure is kept as it was relaxed, without a U and with the relaxation's own spins. The spins are in the lowest collinear order that was found for a cell of 21 atoms, with all parallel.

```
       N       E                     dE             d eps       ncg     rms          rms(c)
DAV:   1     0.144113194170E+04    0.14411E+04   -0.77598E+04 16230   0.415E+03
DAV:   2    -0.990418338182E+02   -0.15402E+04   -0.14569E+04 15945   0.110E+03
DAV:   3    -0.319512454826E+03   -0.22047E+03   -0.21770E+03 16785   0.233E+02
DAV:   4    -0.327936355041E+03   -0.84239E+01   -0.83852E+01 13305   0.379E+01
DAV:   5    -0.328493591863E+03   -0.55724E+00   -0.55494E+00 15960   0.172E+01
DAV:   6    -0.328509416226E+03   -0.15824E-01   -0.15772E-01 10725   0.171E+00    0.395E+01
DAV:   7    -0.275648513648E+03    0.52861E+02   -0.88680E+01 14790   0.158E+02    0.153E+01
DAV:   8    -0.275816768467E+03   -0.16825E+00   -0.84242E+00 15900   0.373E+01    0.141E+01
DAV:   9    -0.275527365472E+03    0.28940E+00   -0.93786E-01 14640   0.926E+00    0.120E+01
DAV:  10    -0.275179001298E+03    0.34836E+00   -0.31292E+00 13830   0.299E+01    0.388E+00
DAV:  11    -0.275269857811E+03   -0.90857E-01   -0.43951E-01 13425   0.496E+00    0.217E+00
DAV:  12    -0.275267757387E+03    0.21004E-02   -0.28605E-02 15645   0.213E+00    0.169E+00
DAV:  13    -0.275255169170E+03    0.12588E-01   -0.63278E-02 13605   0.377E+00    0.590E-01
DAV:  14    -0.275258545810E+03   -0.33766E-02   -0.21253E-02 14475   0.222E+00    0.288E-01
DAV:  15    -0.275258328305E+03    0.21751E-03   -0.25210E-03 15060   0.760E-01    0.169E-01
DAV:  16    -0.275258444921E+03   -0.11662E-03   -0.85153E-04 15660   0.607E-01    0.116E-01
DAV:  17    -0.275258518706E+03   -0.73784E-04   -0.20173E-04 14205   0.143E-01    0.505E-02
DAV:  18    -0.275258541386E+03   -0.22680E-04   -0.79273E-05 13830   0.105E-01    0.279E-02
DAV:  19    -0.275258560082E+03   -0.18696E-04   -0.95005E-06  7230   0.466E-02    0.134E-02
DAV:  20    -0.275258554428E+03    0.56533E-05   -0.23232E-05  9480   0.424E-02
   1 F= -.27525855E+03 E0= -.27525855E+03  d E =-.114597E-12  mag=    10.0000
```

This is critic2's table, with the atoms in order of atomic number. Volumes are in bohr³, each of 0.14818 Å³. The last column has the valence electrons in each basin, and the columns cp, ncp and mult, which label the sites, aren't used. Nor are Pop and Lap, the sums of the whole density and its Laplacian, which the cusps spoil.

```
* Integrated atomic properties
# Integrable properties 1 to 4
# Id   cp   ncp   Name  Z   mult     Volume            Pop             Lap          electrons
  1    1    1      Li   3   --   2.56069154E+01  2.09404674E+00 -2.05055947E+00  2.09420878E+00
  2    2    1      Li   3   --   2.56069154E+01  2.09404674E+00 -2.05055981E+00  2.09420878E+00
  3    3    2      Li   3   --   2.52596351E+01  2.09540713E+00 -1.37015695E+00  2.09568461E+00
  4    4    2      Li   3   --   2.52596351E+01  2.09540713E+00 -1.37015695E+00  2.09568461E+00
  5    5    3      Fe   26  --   7.02053344E+01  2.38869567E+01 -8.98857968E-02  1.45090482E+01
  6    6    3      Fe   26  --   7.02053344E+01  2.38869567E+01 -8.98857974E-02  1.45090482E+01
  7    7    4      Br   35  --   2.43214691E+02  3.46167281E+01  3.72898090E+00  7.60040633E+00
  8    8    5      Br   35  --   2.46186773E+02  3.63417557E+01  1.78017035E+00  7.61768163E+00
  9    9    6      Br   35  --   2.48300970E+02  4.22545089E+01  2.21808895E+00  7.60342600E+00
  10   10   7      Br   35  --   2.30634451E+02  3.45533117E+01  3.53936411E-01  7.58158028E+00
  11   11   7      Br   35  --   2.30634451E+02  3.45533117E+01  3.53936412E-01  7.58158028E+00
  12   12   6      Br   35  --   2.48300970E+02  4.22545089E+01  2.21808895E+00  7.60342600E+00
  13   13   5      Br   35  --   2.46186773E+02  3.63417557E+01  1.78017035E+00  7.61768163E+00
  14   14   4      Br   35  --   2.43214691E+02  3.46167281E+01  3.72898088E+00  7.60040633E+00
  15   15   8      Br   35  --   2.45652961E+02  3.49282155E+01 -7.53465325E-01  7.59058328E+00
  16   16   9      Br   35  --   2.32214115E+02  3.54413153E+01 -6.05050781E+00  7.57708598E+00
  17   17   10     Br   35  --   2.45050570E+02  3.44322674E+01  2.46549134E+00  7.62189913E+00
  18   18   10     Br   35  --   2.45050570E+02  3.44322674E+01  2.46549083E+00  7.62189913E+00
  19   19   9      Br   35  --   2.32214115E+02  3.54413153E+01 -6.05050772E+00  7.57708598E+00
  20   20   8      Br   35  --   2.45652961E+02  3.49282155E+01 -7.53465327E-01  7.59058328E+00
  21   21   11     Sn   50  --   9.82012202E+01  2.67041102E+02 -4.64184421E-01  1.22167895E+01
------------------------------------------------------------------------------------------------
  Sum                            3.72285405E+03  8.28330128E+02  3.12163628E-11  1.55999998E+02
```

critic2 took 8.0 s, reading the grids included, with 16 threads (Intel(R) Xeon(R) Processor).

The basins hold 156.000 of the cell's 156 valence electrons, and fill 551.67 of its 551.67 Å³. An atom's charge is the valence count that the calculation gives it, less the electrons N in its basin. Its radius is that of a sphere of the basin's volume.

The moments are sums of VASP's spin density in soft-edged spheres round the atoms, as large as can be without overlapping (radii Fe 1.11 Å, Br 1.11 Å). They miss the spin between the spheres, so they can lie below VASP's projected moments.

| Site | Atoms | Fractional position | Valence | N | Charge (e) | Volume (Å³) | Radius (Å) | Moment in a sphere (μB) |
| --- | --- | --- | --- | --- | --- | --- | --- | --- |
| Li1 | 2 | 0.503 0.644 0.213 | 3 | 2.094 | +0.906 | 3.79 | 0.97 | 0.00, 0.00 |
| Li2 | 2 | 0.504 0.073 0.353 | 3 | 2.096 | +0.904 | 3.74 | 0.96 | 0.00, 0.00 |
| Fe | 2 | 0.497 0.210 0.082 | 16 | 14.509 | +1.491 | 10.40 | 1.35 | +4.03, +4.03 |
| Sn | 1 | 0.500 0.500 0.500 | 14 | 12.217 | +1.783 | 14.55 | 1.51 | 0.00 |
| Br1 | 2 | 0.266 0.416 0.373 | 7 | 7.600 | -0.600 | 36.04 | 2.05 | 0.00, 0.00 |
| Br2 | 2 | 0.738 0.999 0.780 | 7 | 7.618 | -0.618 | 36.48 | 2.06 | +0.13, +0.13 |
| Br3 | 2 | 0.258 0.276 0.655 | 7 | 7.603 | -0.603 | 36.79 | 2.06 | 0.00, 0.00 |
| Br4 | 2 | 0.726 0.885 0.050 | 7 | 7.582 | -0.582 | 34.18 | 2.01 | +0.16, +0.16 |
| Br5 | 2 | 0.260 0.835 0.514 | 7 | 7.591 | -0.591 | 36.40 | 2.06 | 0.00, 0.00 |
| Br6 | 2 | 0.728 0.450 0.921 | 7 | 7.577 | -0.577 | 34.41 | 2.02 | +0.16, +0.16 |
| Br7 | 2 | 0.262 0.707 0.811 | 7 | 7.622 | -0.622 | 36.31 | 2.05 | +0.13, +0.13 |

For an error bar the charges were found again in r²SCAN+U with lighter settings: 500 eV, a 2×2×1 mesh, a grid of 90×90×192 points and no rVV10.

```
* Integrated atomic properties
# Integrable properties 1 to 4
# Id   cp   ncp   Name  Z   mult     Volume            Pop             Lap          electrons
  1    1    1      Li   3   --   2.57972062E+01  2.09561795E+00 -3.77269533E+01  2.09471965E+00
  2    2    1      Li   3   --   2.57972062E+01  2.09561795E+00 -3.77269522E+01  2.09471965E+00
  3    3    2      Li   3   --   2.54646955E+01  2.09558365E+00  4.12685487E+00  2.09634369E+00
  4    4    2      Li   3   --   2.54646955E+01  2.09558365E+00  4.12685487E+00  2.09634369E+00
  5    5    3      Fe   26  --   6.98630946E+01  2.39448938E+01 -1.69081129E-01  1.45004895E+01
  6    6    3      Fe   26  --   6.98630946E+01  2.39448938E+01 -1.69081129E-01  1.45004895E+01
  7    7    4      Br   35  --   2.43151020E+02  3.44156058E+01  1.98904293E+01  7.59954760E+00
  8    8    5      Br   35  --   2.46246882E+02  3.43169553E+01 -2.41962160E-01  7.61919308E+00
  9    9    6      Br   35  --   2.48236874E+02  3.46979703E+01  6.66719638E-01  7.60222185E+00
  10   10   7      Br   35  --   2.30710190E+02  3.40038573E+01  2.45068032E+00  7.58532512E+00
  11   11   7      Br   35  --   2.30710190E+02  3.40038573E+01  2.45068032E+00  7.58532512E+00
  12   12   6      Br   35  --   2.48236874E+02  3.46979703E+01  6.66719637E-01  7.60222185E+00
  13   13   5      Br   35  --   2.46246882E+02  3.43169553E+01 -2.41962160E-01  7.61919308E+00
  14   14   4      Br   35  --   2.43151020E+02  3.44156058E+01  1.98904290E+01  7.59954760E+00
  15   15   8      Br   35  --   2.45456464E+02  3.41625485E+01 -6.17670392E+00  7.58873737E+00
  16   16   9      Br   35  --   2.32229171E+02  3.39965951E+01  1.68938500E+01  7.58019162E+00
  17   17   10     Br   35  --   2.45140673E+02  3.40119756E+01  7.35580875E+00  7.62301732E+00
  18   18   10     Br   35  --   2.45140673E+02  3.40119756E+01  7.35580951E+00  7.62301732E+00
  19   19   9      Br   35  --   2.32229171E+02  3.39965951E+01  1.68938500E+01  7.58019162E+00
  20   20   8      Br   35  --   2.45456464E+02  3.41625485E+01 -6.17670392E+00  7.58873737E+00
  21   21   11     Sn   50  --   9.82615098E+01  4.88262479E+02 -1.41392862E+01  1.22204268E+01
------------------------------------------------------------------------------------------------
  Sum                            3.72285405E+03  1.02374569E+03  2.91665359E-10  1.56000000E+02
```

critic2 took 3.4 s, reading the grids included, with 16 threads (Intel(R) Xeon(R) Processor).

Then they were found with those settings in the hybrid HSE06, with no U.

```
       N       E                     dE             d eps       ncg     rms          rms(c)
DAV:   1    -0.985076202616E+02   -0.98508E+02   -0.26176E+00  2100   0.163E+01    0.146E+00
DAV:   2    -0.985252971779E+02   -0.17677E-01   -0.18257E-01  2745   0.516E+00    0.107E+00
DAV:   3    -0.985227429679E+02    0.25542E-02   -0.10585E-02  2625   0.187E+00    0.758E-01
DAV:   4    -0.985207607938E+02    0.19822E-02   -0.38344E-03  2040   0.513E-01    0.535E-01
DAV:   5    -0.985202240945E+02    0.53670E-03   -0.27102E-03  1890   0.540E-01    0.381E-01
DAV:   6    -0.985203039268E+02   -0.79832E-04   -0.81401E-04  1290   0.235E-01    0.283E-01
DAV:   7    -0.985203293148E+02   -0.25388E-04   -0.24928E-04  1020   0.397E-01    0.210E-01
DAV:   8    -0.985203945635E+02   -0.65249E-04   -0.53939E-04  1110   0.232E-01    0.152E-01
DAV:   9    -0.985204507500E+02   -0.56187E-04   -0.23503E-04   945   0.342E-01    0.112E-01
DAV:  10    -0.985205114313E+02   -0.60681E-04   -0.39827E-04   945   0.222E-01    0.829E-02
DAV:  11    -0.985205487523E+02   -0.37321E-04   -0.16848E-04   945   0.301E-01    0.613E-02
DAV:  12    -0.985205788461E+02   -0.30094E-04   -0.16170E-04   855   0.194E-01    0.455E-02
DAV:  13    -0.985206014288E+02   -0.22583E-04   -0.12350E-04   810   0.253E-01    0.337E-02
DAV:  14    -0.985206186604E+02   -0.17232E-04   -0.10259E-04   810   0.177E-01
   1 F= -.98520619E+02 E0= -.98520619E+02  d E =-.290348E-21  mag=    10.0000
```

```
* Integrated atomic properties
# Integrable properties 1 to 4
# Id   cp   ncp   Name  Z   mult     Volume            Pop             Lap          electrons
  1    1    1      Li   3   --   2.61898765E+01  2.10306593E+00 -4.67503528E+01  2.10200182E+00
  2    2    1      Li   3   --   2.61898920E+01  2.10306636E+00 -4.67497989E+01  2.10200187E+00
  3    3    2      Li   3   --   2.58412247E+01  2.10296613E+00  5.93077586E+00  2.10360272E+00
  4    4    2      Li   3   --   2.58411775E+01  2.10296429E+00  5.93055719E+00  2.10360228E+00
  5    5    3      Fe   26  --   7.04979800E+01  2.39499595E+01 -1.66608205E-01  1.45055993E+01
  6    6    3      Fe   26  --   7.04980024E+01  2.39499611E+01 -1.66604659E-01  1.45056007E+01
  7    7    4      Br   35  --   2.43094984E+02  3.44155694E+01  2.68145182E+01  7.59999859E+00
  8    8    5      Br   35  --   2.45920404E+02  3.43125705E+01 -3.05851319E-01  7.61446215E+00
  9    9    6      Br   35  --   2.48182017E+02  3.46984250E+01  1.04169177E-01  7.60310782E+00
  10   10   7      Br   35  --   2.30461195E+02  3.40017053E+01  2.50880402E+00  7.58276007E+00
  11   11   7      Br   35  --   2.30461221E+02  3.40017053E+01  2.50867530E+00  7.58276054E+00
  12   12   6      Br   35  --   2.48181989E+02  3.46984223E+01  1.04030880E-01  7.60310869E+00
  13   13   5      Br   35  --   2.45920517E+02  3.43125681E+01 -3.05655992E-01  7.61446306E+00
  14   14   4      Br   35  --   2.43095080E+02  3.44155683E+01  2.68147344E+01  7.59999928E+00
  15   15   8      Br   35  --   2.45391399E+02  3.41623615E+01 -6.22739466E+00  7.58917421E+00
  16   16   9      Br   35  --   2.31975949E+02  3.39944654E+01  1.64559248E+01  7.57768916E+00
  17   17   10     Br   35  --   2.44835081E+02  3.40077649E+01  1.41019308E+01  7.61838776E+00
  18   18   10     Br   35  --   2.44835113E+02  3.40077624E+01  1.41026839E+01  7.61838831E+00
  19   19   9      Br   35  --   2.31975881E+02  3.39944643E+01  1.64560011E+01  7.57768852E+00
  20   20   8      Br   35  --   2.45391458E+02  3.41623602E+01 -6.22656922E+00  7.58917514E+00
  21   21   11     Sn   50  --   9.80736079E+01  4.88233667E+02 -2.49339699E+01  1.22064284E+01
------------------------------------------------------------------------------------------------
  Sum                            3.72285405E+03  1.02373136E+03 -7.29194483E-11  1.56000000E+02
```

The error bar is the root of the sum of the squares of the two changes in each element's mean. It covers the settings and the choice between these two functionals, and not the choice of how to divide space.

| Element | First run (e) | Lighter settings (e) | HSE06 (e) | ± |
| --- | --- | --- | --- | --- |
| Li | +0.905 | +0.905 | +0.897 | 0.007 |
| Fe | +1.491 | +1.499 | +1.494 | 0.010 |
| Sn | +1.783 | +1.780 | +1.794 | 0.014 |
| Br | -0.599 | -0.600 | -0.598 | 0.002 |

Hirshfeld's rule divides space otherwise. It shares the density at each point among the atoms in proportion to their free, neutral densities, and usually gives smaller charges. Here it was applied to the smooth valence density of the first run.

```
* Integrated atomic properties
# Integrable properties 1 to 4
# Id   cp   ncp   Name  Z   mult     Volume            Pop             Lap          electrons
  1    1    1      Li   3   --   1.06735865E+02  2.94835119E+00  1.84431190E+00  2.92026885E+00
  2    2    1      Li   3   --   1.06735865E+02  2.94835119E+00  1.84431190E+00  2.92026885E+00
  3    3    2      Li   3   --   1.04191415E+02  2.94910522E+00  1.82900138E+00  2.91991889E+00
  4    4    2      Li   3   --   1.04191415E+02  2.94910522E+00  1.82900138E+00  2.91991889E+00
  5    5    3      Fe   26  --   1.33450407E+02  2.50603063E+01  1.53989895E+00  1.56397022E+01
  6    6    3      Fe   26  --   1.33450407E+02  2.50603063E+01  1.53989895E+00  1.56397022E+01
  7    7    4      Br   35  --   2.04839437E+02  3.41032273E+01 -9.03553825E-01  7.10142732E+00
  8    8    5      Br   35  --   2.06479517E+02  3.58303990E+01 -8.72632441E-01  7.12480318E+00
  9    9    6      Br   35  --   2.07777986E+02  4.17409128E+01 -9.44273713E-01  7.10406290E+00
  10   10   7      Br   35  --   1.98394986E+02  3.40498268E+01 -8.20268778E-01  7.09483226E+00
  11   11   7      Br   35  --   1.98394986E+02  3.40498268E+01 -8.20268778E-01  7.09483226E+00
  12   12   6      Br   35  --   2.07777986E+02  4.17409128E+01 -9.44273713E-01  7.10406290E+00
  13   13   5      Br   35  --   2.06479517E+02  3.58303990E+01 -8.72632441E-01  7.12480318E+00
  14   14   4      Br   35  --   2.04839437E+02  3.41032273E+01 -9.03553825E-01  7.10142732E+00
  15   15   8      Br   35  --   2.06274736E+02  3.44218617E+01 -9.00877051E-01  7.09801479E+00
  16   16   9      Br   35  --   1.99438732E+02  3.49413958E+01 -8.24107695E-01  7.09365465E+00
  17   17   10     Br   35  --   2.06133101E+02  3.39200514E+01 -8.58969222E-01  7.12837785E+00
  18   18   10     Br   35  --   2.06133101E+02  3.39200514E+01 -8.58969222E-01  7.12837785E+00
  19   19   9      Br   35  --   1.99438732E+02  3.49413958E+01 -8.24107695E-01  7.09365465E+00
  20   20   8      Br   35  --   2.06274736E+02  3.44218617E+01 -9.00877051E-01  7.09801479E+00
  21   21   11     Sn   50  --   1.75421687E+02  2.68399253E+02  1.82294098E+00  1.35498721E+01
------------------------------------------------------------------------------------------------
  Sum                            3.72285405E+03  8.28330128E+02 -5.17269116E-10  1.55999998E+02
```

critic2 took 21.0 s, reading the grids included, with 16 threads (Intel(R) Xeon(R) Processor).

| Element | Valence | Mean N | Hirshfeld charge (e) | Bader charge (e) |
| --- | --- | --- | --- | --- |
| Li | 3 | 2.920 | +0.080 | +0.905 |
| Fe | 16 | 15.640 | +0.360 | +1.491 |
| Sn | 14 | 13.550 | +0.450 | +1.783 |
| Br | 7 | 7.106 | -0.106 | -0.599 |

The nominal charges are oxidation states that were assumed with the composition, and not calculated, so they need not be this structure's. Against them the mean Bader charges are Li +0.91 for +1 (91%), Fe +1.49 for +3 (50%), Sn +1.78 for +4 (45%) and Br -0.60 for -1 (60%).

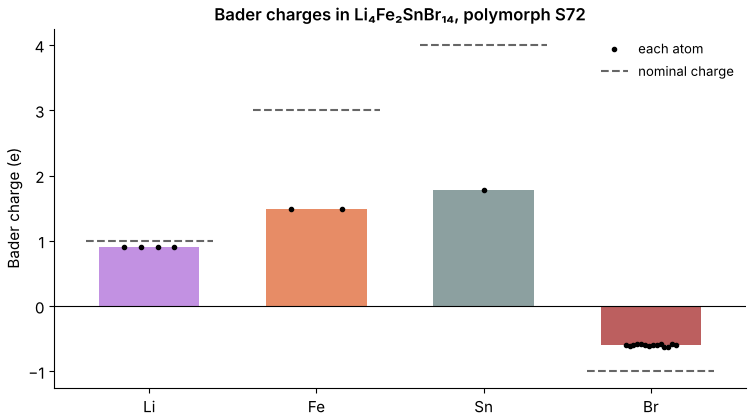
The Bader charge of each atom (dots) and each element's mean (bars), with the assumed nominal charges (dashed).

Neighbours are pairs with no third atom in the sphere that they span, and within 1.2 times either atom's nearest distance, with each distance scaled by the two covalent radii. A contact with under a fifth of the density of the densest one between the same elements is left out, as is one whose line dips twice. Along each pair's straight line the density of all electrons was interpolated, and its least value found. That lies close to the bond critical point of an unbent bond. It is low where closed shells touch, and higher where electrons are shared. Its place divides the distance into two radii.

| Pair | Distance (Å) | In the cell | Least density (e/Å³) | First radius (Å) | Second radius (Å) |
| --- | --- | --- | --- | --- | --- |
| Sn–Br5 | 2.614 | 2 | 0.430 | 1.20 | 1.41 |
| Sn–Br1 | 2.620 | 2 | 0.424 | 1.21 | 1.41 |
| Sn–Br3 | 2.635 | 2 | 0.413 | 1.21 | 1.42 |
| Fe–Br7 | 2.447 | 2 | 0.458 | 1.10 | 1.35 |
| Fe–Br2 | 2.448 | 2 | 0.458 | 1.10 | 1.35 |
| Fe–Br6 | 2.562 | 2 | 0.363 | 1.13 | 1.43 |
| Fe–Br4 | 2.580 | 2 | 0.350 | 1.14 | 1.44 |
| Fe–Br4 | 2.663 | 2 | 0.296 | 1.17 | 1.49 |
| Fe–Br6 | 2.692 | 2 | 0.279 | 1.18 | 1.51 |
| Li2–Br1 | 2.667 | 2 | 0.079 | 0.85 | 1.81 |
| Li2–Br3 | 2.668 | 2 | 0.079 | 0.85 | 1.81 |
| Li2–Br7 | 2.681 | 2 | 0.076 | 0.86 | 1.82 |
| Li1–Br1 | 2.682 | 2 | 0.077 | 0.86 | 1.82 |
| Li1–Br4 | 2.692 | 2 | 0.074 | 0.86 | 1.83 |
| Li2–Br2 | 2.692 | 2 | 0.074 | 0.86 | 1.83 |
| Li1–Br3 | 2.697 | 2 | 0.074 | 0.86 | 1.83 |
| Li1–Br7 | 2.709 | 2 | 0.072 | 0.87 | 1.84 |
| Li1–Br6 | 2.716 | 2 | 0.070 | 0.87 | 1.85 |
| Li2–Br5 | 2.719 | 2 | 0.070 | 0.87 | 1.85 |
| Li1–Br2 | 2.723 | 2 | 0.070 | 0.87 | 1.85 |
| Li2–Br5 | 2.724 | 2 | 0.070 | 0.87 | 1.85 |

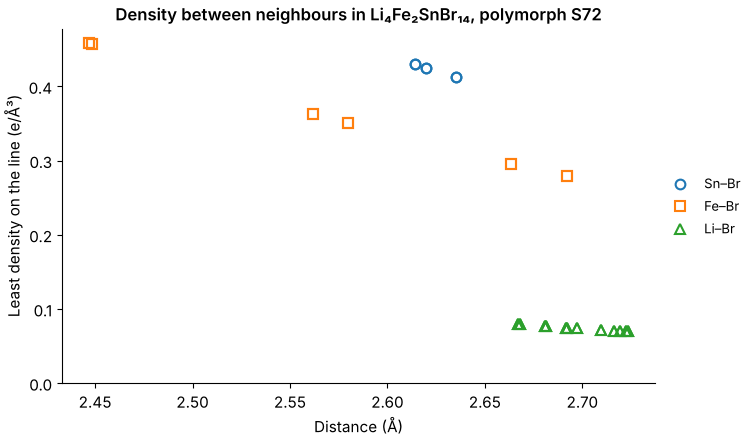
The least electron density on the straight line between each pair of neighbours, against their distance.

This is the density in e/Å³ along the densest contact of each pair of elements, against the share of the way from the first atom to the second.

| Share | Sn–Br, 2.61 Å | Fe–Br, 2.45 Å | Li–Br, 2.67 Å |
| --- | --- | --- | --- |
| 0.15 | 23 | 19.2 | 1.42 |
| 0.20 | 10.7 | 8.61 | 0.418 |
| 0.25 | 4.09 | 3.45 | 0.146 |
| 0.30 | 1.62 | 1.46 | 0.0832 |
| 0.35 | 0.784 | 0.746 | 0.0842 |
| 0.40 | 0.507 | 0.506 | 0.111 |
| 0.45 | 0.433 | 0.458 | 0.16 |
| 0.50 | 0.448 | 0.504 | 0.238 |
| 0.55 | 0.528 | 0.617 | 0.358 |
| 0.60 | 0.675 | 0.8 | 0.543 |
| 0.65 | 0.901 | 1.06 | 0.815 |
| 0.70 | 1.23 | 1.44 | 1.2 |
| 0.75 | 1.84 | 2.26 | 1.82 |
| 0.80 | 4.13 | 5.68 | 3.85 |
| 0.85 | 17 | 23.1 | 15.5 |

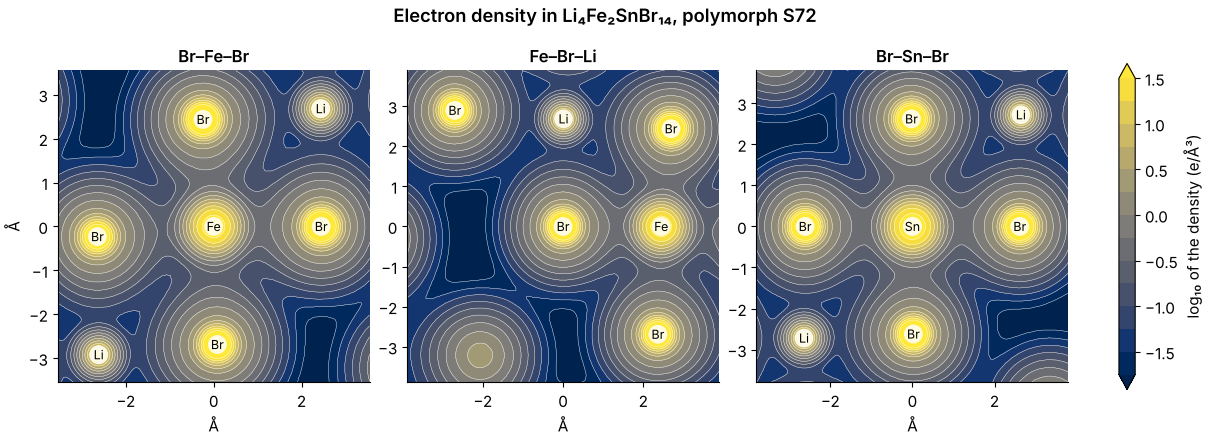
The density of all electrons in planes through Br–Fe–Br, Fe–Br–Li and Br–Sn–Br, with contours a quarter of a decade apart. Atoms within 0.35 Å of a plane are labelled.

The electron localisation function, ELF, is near 1 where electrons pair, 0.5 in a uniform gas, and near 0 between closed shells. It was found from the smooth valence orbitals, as the mean of the two spins', on a grid of 40×40×84 points, so it is only qualitative near a nucleus, and means nothing inside the cores. These are its values along the same lines.

| Share | Sn–Br | Fe–Br | Li–Br |
| --- | --- | --- | --- |
| 0.25 | 0.15 | 0.54 | 0.01 |
| 0.30 | 0.26 | 0.34 | 0.01 |
| 0.35 | 0.29 | 0.21 | 0.05 |
| 0.40 | 0.28 | 0.24 | 0.34 |
| 0.45 | 0.37 | 0.40 | 0.70 |
| 0.50 | 0.57 | 0.59 | 0.82 |
| 0.55 | 0.73 | 0.75 | 0.86 |
| 0.60 | 0.80 | 0.83 | 0.89 |
| 0.65 | 0.83 | 0.85 | 0.90 |
| 0.70 | 0.83 | 0.84 | 0.90 |
| 0.75 | 0.79 | 0.80 | 0.88 |

| Pair | Mean ELF where the density is least |
| --- | --- |
| Sn–Br | 0.40 |
| Fe–Br | 0.36 |
| Li–Br | 0.02 |

Its maxima above 0.6 that lie over 0.45 Å from every nucleus mark bonding pairs, lone pairs, or the closed outer shell of an anion or a cation. One this close to a heavy atom can lie inside its core. In a void with almost no density the function is unreliable. Those over 0.5 Å beyond the nearest atom's covalent radius aren't listed. This is the highest beside each site.

| Nearest site | ELF | Fractional position | Distance (Å) | Next nearest | Its distance (Å) |
| --- | --- | --- | --- | --- | --- |
| Br1 | 0.91 | 0.850 0.575 0.595 | 0.81 | Sn | 2.88 |
| Br4 | 0.91 | 0.150 0.100 0.976 | 0.83 | Fe | 3.03 |
| Br6 | 0.91 | 0.850 0.450 0.929 | 0.80 | Fe | 3.03 |
| Br5 | 0.91 | 0.150 0.800 0.500 | 0.82 | Sn | 2.88 |
| Br3 | 0.91 | 0.875 0.700 0.357 | 0.89 | Br1 | 3.02 |
| Br7 | 0.91 | 0.150 0.700 0.845 | 0.80 | Fe | 2.75 |
| Br2 | 0.91 | 0.850 0.000 0.798 | 0.80 | Fe | 2.81 |

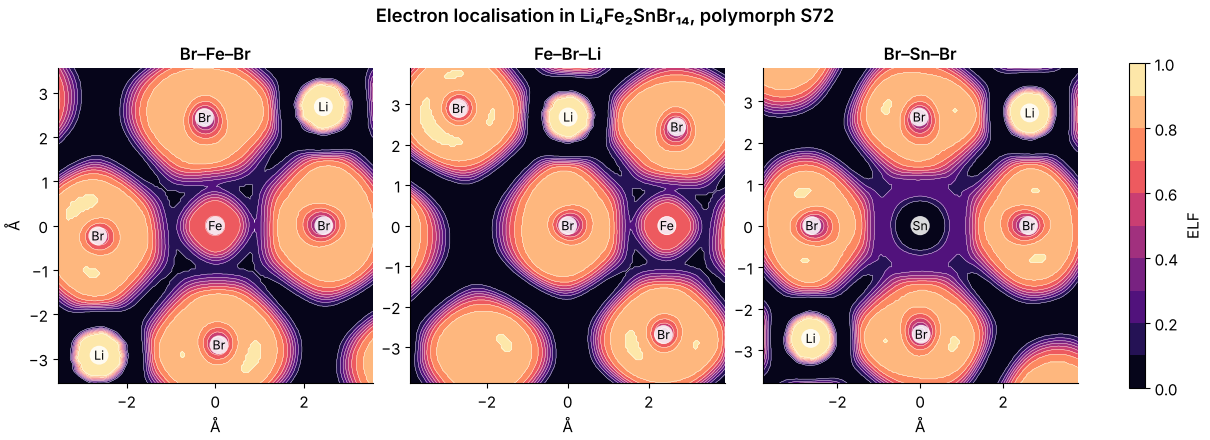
The electron localisation function of the valence electrons in planes through Br–Fe–Br, Fe–Br–Li and Br–Sn–Br. Atoms within 0.35 Å of a plane are labelled, and values inside their cores mean nothing. Any specks or ragged edges where the density is low are numerical noise.

VASP averages an electron's electrostatic energy in the smooth density over a small sphere round each nucleus. Between atoms of one element, a lower energy tends to bind the core electrons more tightly. It isn't a core level, which also feels exchange and correlation, and the true shape of the atom's own shells inside its sphere. So calculated core levels can split by more or less. These are VASP's values in eV, with the atoms in order of atomic number.

```
 average (electrostatic) potential at core
       1 -44.3235       2 -44.3235       3 -44.1794       4 -44.1794       5 -97.8117
       6 -97.8117       7 -68.7879       8 -68.6389       9 -68.7737      10 -69.0203
      11 -69.0203      12 -68.7737      13 -68.6389      14 -68.7879      15 -68.7614
      16 -69.0049      17 -68.6330      18 -68.6330      19 -69.0049      20 -68.7614
      21 -85.8661
```

| Site | Energy at the core (eV) | Below the element's mean (eV) | Madelung potential of the Bader charges (V) | Of the nominal charges (V) |
| --- | --- | --- | --- | --- |
| Li1 | -44.324 | +0.07 | -6.54 | -7.89 |
| Li2 | -44.179 | -0.07 | -6.68 | -8.47 |
| Fe | -97.812 | 0.00 | -10.64 | -20.47 |
| Sn | -85.866 | 0.00 | -12.06 | -26.28 |
| Br1 | -68.788 | -0.01 | +5.94 | +9.83 |
| Br2 | -68.639 | -0.16 | +5.87 | +9.17 |
| Br3 | -68.774 | -0.03 | +5.85 | +9.57 |
| Br4 | -69.020 | +0.22 | +6.16 | +11.50 |
| Br5 | -68.761 | -0.04 | +5.72 | +9.58 |
| Br6 | -69.005 | +0.20 | +6.06 | +11.32 |
| Br7 | -68.633 | -0.17 | +5.98 | +9.41 |

The Madelung potentials are Ewald sums over point charges at the other nuclei. A higher one binds electrons more tightly, but it leaves out the atom's own charge and the shapes of its neighbours, so it need not follow small shifts. Their energy, E = ½ Σ qV, is -3.02 eV per atom with the Bader charges and -9.56 with the nominal ones.

## Thermal expansion and heat capacity of polymorph S72

The phonons here are calculated in the learned interatomic potential that was used for the structure search.

A harmonic crystal doesn't expand. A real one does because its frequencies change with strain, so that straining it can lower the phonons' free energy at the cost of some elastic energy. Two routes are taken. The first expands to first order about the static structure, which gives every direction. The second finds the least of the free energy over several volumes, which also gives the bulk modulus against temperature, but it keeps the static shape of the cell at each volume. Neither includes the change of frequency that the phonons' own amplitudes bring.

### Polymorph S72

The structure (P-1, 21 atoms) was taken from DFT and relaxed again in the learned potential, since phonons need a structure at rest in the forces that are used. Its volume went from 26.270 to 25.378 Å³ per atom, a change of −3.4%, and the furthest that an atom moved within the cell was 0.247 Å. The conventional cell is then a = 6.212, b = 6.473 and c = 13.645 Å, with α = 76.3°, β = 90.2° and γ = 90.8°.

The force constants come from moving each of the 21 atoms of the primitive cell by ±0.02 Å along three axes, in a supercell of 210 atoms whose shortest repeat is 18.1 Å. On a mesh of 12×12×6 wave vectors, which avoids Γ, the frequencies reach 9.76 THz and average 4.32 THz. The lowest is 0.15 THz, so none is imaginary.

The mesh's modes are spread as follows, per atom of the crystal. Each mode is divided among the elements by their shares of its kinetic energy.

| Frequency (THz) | All | Li | Fe | Br | Sn |
| --- | --- | --- | --- | --- | --- |
| 0.00 to 0.33 | 0.0031 | 0.0001 | 0.0002 | 0.0025 | 0.0003 |
| 0.33 to 0.65 | 0.0194 | 0.0004 | 0.0016 | 0.0157 | 0.0017 |
| 0.65 to 0.98 | 0.0464 | 0.0009 | 0.0040 | 0.0372 | 0.0043 |
| 0.98 to 1.30 | 0.0951 | 0.0016 | 0.0083 | 0.0760 | 0.0092 |
| 1.30 to 1.63 | 0.1206 | 0.0019 | 0.0112 | 0.0952 | 0.0124 |
| 1.63 to 1.95 | 0.1561 | 0.0032 | 0.0102 | 0.1342 | 0.0084 |
| 1.95 to 2.28 | 0.1512 | 0.0030 | 0.0079 | 0.1363 | 0.0041 |
| 2.28 to 2.60 | 0.2343 | 0.0035 | 0.0164 | 0.2119 | 0.0026 |
| 2.60 to 2.93 | 0.2029 | 0.0030 | 0.0083 | 0.1897 | 0.0019 |
| 2.93 to 3.25 | 0.1755 | 0.0027 | 0.0119 | 0.1563 | 0.0046 |
| 3.25 to 3.58 | 0.2084 | 0.0032 | 0.0092 | 0.1804 | 0.0155 |
| 3.58 to 3.90 | 0.2847 | 0.0030 | 0.0121 | 0.2626 | 0.0071 |
| 3.90 to 4.23 | 0.0640 | 0.0006 | 0.0046 | 0.0587 | 0.0001 |
| 4.23 to 4.55 | 0.0906 | 0.0041 | 0.0005 | 0.0859 | 0.0001 |
| 4.55 to 4.88 | 0.0466 | 0.0039 | 0.0092 | 0.0335 | 0.0000 |
| 4.88 to 5.20 | 0.0628 | 0.0038 | 0.0093 | 0.0496 | 0.0001 |
| 5.20 to 5.53 | 0.0858 | 0.0121 | 0.0243 | 0.0487 | 0.0005 |
| 5.53 to 5.86 | 0.1194 | 0.0262 | 0.0178 | 0.0737 | 0.0017 |
| 5.86 to 6.18 | 0.1284 | 0.0426 | 0.0174 | 0.0470 | 0.0213 |
| 6.18 to 6.51 | 0.1069 | 0.0445 | 0.0149 | 0.0310 | 0.0165 |
| 6.51 to 6.83 | 0.0736 | 0.0304 | 0.0166 | 0.0189 | 0.0077 |
| 6.83 to 7.16 | 0.0452 | 0.0248 | 0.0083 | 0.0090 | 0.0031 |
| 7.16 to 7.48 | 0.0802 | 0.0598 | 0.0089 | 0.0093 | 0.0023 |
| 7.48 to 7.81 | 0.0531 | 0.0370 | 0.0078 | 0.0063 | 0.0020 |
| 7.81 to 8.13 | 0.0556 | 0.0381 | 0.0099 | 0.0058 | 0.0018 |
| 8.13 to 8.46 | 0.0875 | 0.0594 | 0.0164 | 0.0091 | 0.0027 |
| 8.46 to 8.78 | 0.0894 | 0.0645 | 0.0121 | 0.0083 | 0.0045 |
| 8.78 to 9.11 | 0.0576 | 0.0451 | 0.0047 | 0.0041 | 0.0038 |
| 9.11 to 9.43 | 0.0374 | 0.0317 | 0.0012 | 0.0022 | 0.0022 |
| 9.43 to 9.76 | 0.0179 | 0.0164 | 0.0004 | 0.0008 | 0.0003 |

#### Heat capacity and entropy

With x = hν/kT, a mode adds k·x²eˣ/(eˣ − 1)² to the heat capacity, k[x/(eˣ − 1) − ln(1 − e⁻ˣ)] to the entropy, and hν/2 + kT ln(1 − e⁻ˣ) to the free energy. These are averaged over the mesh, and given per atom. The mean square frequency is 23.99 THz², which corresponds to a Debye temperature of (h/k)·√(5⟨ν²⟩/3) = 303 K.

| T (K) | Free energy (meV) | Energy (meV) | Entropy (k) | Cv (k) | Cv (J/(g K)) |
| --- | --- | --- | --- | --- | --- |
| 0 | 26.78 | 26.78 | 0.0000 | 0.0000 | 0.0000 |
| 30 | 26.56 | 27.28 | 0.2763 | 0.5791 | 0.0734 |
| 40 | 26.24 | 27.91 | 0.4865 | 0.8939 | 0.1134 |
| 50 | 25.72 | 28.81 | 0.7171 | 1.1773 | 0.1493 |
| 75 | 23.54 | 31.98 | 1.3060 | 1.7293 | 0.2193 |
| 100 | 20.12 | 36.13 | 1.8577 | 2.0981 | 0.2661 |
| 125 | 15.57 | 40.93 | 2.3538 | 2.3414 | 0.2969 |
| 150 | 10.02 | 46.16 | 2.7961 | 2.5043 | 0.3176 |
| 200 | −3.70 | 57.41 | 3.5459 | 2.6956 | 0.3418 |
| 250 | −20.34 | 69.26 | 4.1593 | 2.7965 | 0.3546 |
| 300 | −39.41 | 81.45 | 4.6748 | 2.8552 | 0.3621 |
| 350 | −60.52 | 93.83 | 5.1179 | 2.8920 | 0.3668 |
| 400 | −83.43 | 106.35 | 5.5058 | 2.9165 | 0.3699 |
| 450 | −107.91 | 118.96 | 5.8503 | 2.9336 | 0.3720 |
| 500 | −133.79 | 131.62 | 6.1601 | 2.9459 | 0.3736 |
| 600 | −189.27 | 157.09 | 6.6987 | 2.9622 | 0.3757 |
| 700 | −249.01 | 182.66 | 7.1562 | 2.9721 | 0.3769 |
| 800 | −312.43 | 208.30 | 7.5535 | 2.9786 | 0.3777 |
| 900 | −379.06 | 233.99 | 7.9046 | 2.9831 | 0.3783 |
| 1000 | −448.56 | 259.71 | 8.2191 | 2.9863 | 0.3787 |

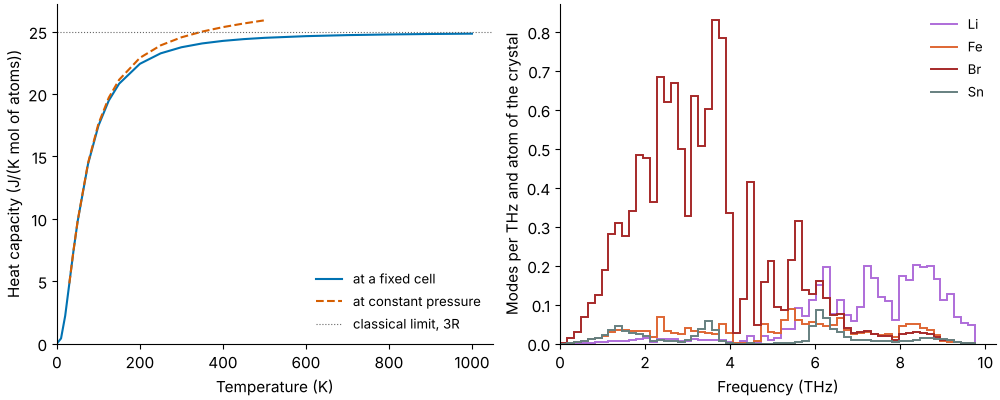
The lattice's heat capacity in S72 (left), and the density of the phonons from which it comes, divided among the elements by their shares of each mode's kinetic energy (right). The curve at constant pressure ends before the strain from warming passes 1.7% in the mean or 3% in one direction.

#### Stiffness

The cell was strained by ±0.6% in each of the six Voigt directions, with shears as engineering strains, and its atoms were relaxed each time. x, y and z are the Cartesian axes in which the conventional cell's unit vectors are a = (0.997, −0.044, −0.070), b = (0.029, 1.000, 0.007), c = (0.075, 0.228, 0.971). Stresses are in GPa, and positive in tension.

| Strain | xx | yy | zz | yz | xz | xy | Energy (meV/atom) | Largest shift (Å) |
| --- | --- | --- | --- | --- | --- | --- | --- | --- |
| +xx | 0.133 | 0.025 | 0.027 | 0.001 | −0.004 | −0.001 | 0.067 | 0.008 |
| −xx | −0.147 | −0.029 | −0.031 | −0.001 | 0.004 | 0.000 | 0.071 | 0.008 |
| +yy | 0.026 | 0.316 | 0.085 | 0.000 | 0.004 | 0.004 | 0.154 | 0.008 |
| −yy | −0.027 | −0.332 | −0.090 | 0.000 | −0.004 | −0.003 | 0.159 | 0.008 |
| +zz | 0.028 | 0.086 | 0.271 | −0.001 | 0.013 | 0.005 | 0.133 | 0.008 |
| −zz | −0.030 | −0.088 | −0.287 | 0.001 | −0.014 | −0.005 | 0.138 | 0.008 |
| +yz | 0.001 | −0.002 | −0.002 | 0.112 | 0.006 | 0.006 | 0.056 | 0.004 |
| −yz | −0.001 | −0.002 | 0.000 | −0.112 | −0.007 | −0.006 | 0.056 | 0.004 |
| +xz | −0.005 | 0.004 | 0.013 | 0.007 | 0.029 | 0.000 | 0.017 | 0.008 |
| −xz | 0.002 | −0.004 | −0.014 | −0.006 | −0.029 | −0.001 | 0.016 | 0.008 |
| +xy | −0.002 | 0.003 | 0.005 | 0.006 | 0.001 | 0.023 | 0.014 | 0.008 |
| −xy | −0.001 | −0.003 | −0.005 | −0.006 | −0.001 | −0.022 | 0.013 | 0.008 |

Each column of the stiffness is the difference between two such stresses over 0.012. So C₁₁ = (0.133 − (−0.147))/0.012 = 23.3 GPa. Making the matrix symmetric and giving it the relaxed structure's symmetry changes no entry by more than 0.1 GPa.

| C (GPa) | xx | yy | zz | yz | xz | xy |
| --- | --- | --- | --- | --- | --- | --- |
| xx | 23.3 | 4.5 | 4.8 | 0.2 | −0.6 | −0.1 |
| yy | 4.5 | 54.0 | 14.6 | 0.0 | 0.7 | 0.6 |
| zz | 4.8 | 14.6 | 46.5 | −0.2 | 2.3 | 0.8 |
| yz | 0.2 | 0.0 | −0.2 | 18.6 | 1.1 | 1.0 |
| xz | −0.6 | 0.7 | 2.3 | 1.1 | 4.9 | 0.1 |
| xy | −0.1 | 0.6 | 0.8 | 1.0 | 0.1 | 3.7 |

Its least eigenvalue is 3.6 GPa, so it resists every strain. Its inverse is the compliance S, and one over the sum of S's upper left nine entries is the static bulk modulus under even pressure, 15.8 GPa.

#### Grüneisen parameters

The force constants were calculated again in each of the twelve strained cells. A mode with eigenvector e and angular frequency ω then has γᵢ = −⟨e|∂D/∂εᵢ|e⟩/(2ω²) = −∂ln ω/∂εᵢ, where D is the dynamical matrix, and its volume parameter is the mean of γ along x, y and z. The optical modes at Γ are these. Each tensor is given the relaxed structure's symmetry, since a supercell can have less. Modes within 0.005 THz share their mean. No separate long-range electric term is added to the phonons, so the splitting of longitudinal from transverse optical modes is missing at Γ and rough near it.

| Mode | THz | Mostly | γ xx | γ yy | γ zz | γ volume |
| --- | --- | --- | --- | --- | --- | --- |
| 4 | 0.97 | Br 74% | 2.38 | 0.54 | 2.46 | 1.79 |
| 5 | 1.16 | Br 90% | 4.30 | 0.36 | 1.97 | 2.21 |
| 6 | 1.30 | Br 76% | 0.17 | 2.75 | 2.16 | 1.70 |
| 7 | 1.69 | Br 91% | 0.27 | 3.03 | 2.15 | 1.82 |
| 8 | 1.79 | Br 76% | 0.59 | 0.68 | 5.01 | 2.09 |
| 9 | 2.00 | Br 85% | 0.31 | 2.85 | 1.83 | 1.66 |
| 10 | 2.04 | Br 94% | 0.46 | 2.61 | 2.01 | 1.69 |
| 11 | 2.15 | Br 88% | 1.75 | 0.78 | 1.98 | 1.50 |
| 12 | 2.33 | Br 100% | 1.87 | 2.56 | 1.19 | 1.87 |
| 13 | 2.34 | Br 80% | 0.88 | 0.36 | 1.33 | 0.85 |
| 14 | 2.37 | Br 93% | 1.39 | 1.72 | 1.32 | 1.48 |
| 15 | 2.42 | Br 79% | 0.53 | 0.37 | 1.22 | 0.71 |
| 16 | 2.52 | Br 99% | 1.65 | 2.81 | 0.65 | 1.70 |
| 17 | 2.59 | Br 89% | 1.00 | 1.55 | 1.00 | 1.18 |
| 18 | 2.68 | Br 93% | 1.64 | 1.41 | 1.72 | 1.59 |
| 19 | 2.78 | Br 98% | 1.52 | 1.55 | 1.54 | 1.54 |
| 20 | 2.86 | Br 96% | 0.96 | 0.90 | 0.95 | 0.94 |
| 21 | 2.88 | Br 68% | 0.42 | 1.26 | 1.09 | 0.92 |
| 22 | 2.93 | Br 97% | 1.36 | 2.00 | 0.41 | 1.26 |
| 23 | 3.10 | Br 90% | 0.82 | 1.16 | 0.61 | 0.86 |
| 24 | 3.17 | Br 96% | 0.67 | 0.64 | 0.88 | 0.73 |
| 25 | 3.19 | Br 80% | −0.04 | 0.68 | 1.10 | 0.58 |
| 26 | 3.26 | Br 97% | 0.15 | 0.51 | 0.78 | 0.48 |
| 27 | 3.32 | Br 86% | 0.57 | 0.90 | 0.41 | 0.63 |
| 28 | 3.43 | Br 72% | 0.29 | 0.30 | 0.62 | 0.40 |
| 29 | 3.54 | Br 99% | 0.40 | 0.86 | 0.67 | 0.64 |
| 30 | 3.57 | Br 96% | 0.55 | 1.29 | 1.07 | 0.97 |
| 31 | 3.62 | Br 95% | 0.15 | 0.67 | 1.24 | 0.69 |
| 32 | 3.65 | Br 95% | 0.09 | 0.60 | 1.01 | 0.57 |
| 33 | 3.68 | Br 96% | 0.35 | 0.97 | 0.36 | 0.56 |
| 34 | 3.71 | Br 88% | 0.68 | 0.48 | 0.86 | 0.67 |
| 35 | 3.77 | Br 69% | 0.16 | −0.08 | 0.26 | 0.11 |
| 36 | 3.91 | Br 99% | 0.80 | 0.83 | 0.99 | 0.87 |
| 37 | 3.94 | Br 94% | 0.29 | 1.59 | 0.64 | 0.84 |
| 38 | 4.32 | Br 94% | 0.29 | 0.73 | 1.52 | 0.84 |
| 39 | 4.52 | Br 97% | 0.28 | 1.17 | 0.66 | 0.70 |
| 40 | 5.00 | Br 95% | 0.53 | 0.67 | 0.38 | 0.53 |
| 41 | 5.09 | Br 83% | 0.25 | 1.11 | 0.85 | 0.74 |
| 42 | 5.14 | Br 47% | 0.31 | 2.68 | 0.36 | 1.12 |
| 43 | 5.19 | Br 51% | 0.26 | 3.40 | 0.82 | 1.49 |
| 44 | 5.54 | Li 40% | 0.46 | 2.93 | 1.74 | 1.71 |
| 45 | 5.70 | Br 100% | 0.20 | 0.47 | 0.32 | 0.33 |
| 46 | 5.98 | Li 53% | 0.57 | 1.40 | 3.14 | 1.71 |
| 47 | 6.01 | Br 49% | 0.35 | 0.11 | 1.71 | 0.72 |
| 48 | 6.05 | Li 45% | 0.46 | 2.67 | 1.23 | 1.46 |
| 49 | 6.09 | Br 44% | 0.23 | 1.13 | 0.70 | 0.69 |
| 50 | 6.18 | Li 74% | 0.79 | 4.54 | 0.49 | 1.94 |
| 51 | 6.49 | Fe 43% | 0.28 | 0.27 | 1.61 | 0.72 |
| 52 | 6.57 | Li 36% | 0.43 | 0.49 | 2.35 | 1.09 |
| 53 | 7.18 | Li 81% | 0.51 | 1.26 | 3.10 | 1.62 |
| 54 | 7.20 | Li 42% | 0.28 | 2.14 | 0.31 | 0.91 |
| 55 | 7.33 | Li 82% | 0.55 | 2.54 | 1.63 | 1.58 |
| 56 | 7.92 | Li 71% | 0.46 | 3.50 | −0.42 | 1.18 |
| 57 | 8.05 | Li 66% | 0.43 | 0.41 | 2.63 | 1.16 |
| 58 | 8.15 | Li 79% | 0.33 | 0.46 | 3.01 | 1.27 |
| 59 | 8.26 | Li 70% | 0.39 | 0.18 | 2.90 | 1.16 |
| 60 | 8.62 | Li 76% | 0.35 | 2.12 | 0.79 | 1.09 |
| 61 | 8.67 | Li 58% | 0.14 | 1.11 | 1.42 | 0.89 |
| 62 | 8.98 | Li 80% | 0.30 | 2.42 | 0.52 | 1.08 |
| 63 | 9.41 | Li 93% | 0.51 | 0.35 | 2.45 | 1.10 |

Over the whole mesh, with the branches numbered by frequency at each wave vector:

| Branch | Range (THz) | Mean γ | Its standard deviation | Heat capacity at 300 K (k) | Mostly |
| --- | --- | --- | --- | --- | --- |
| 1 | 0.15 to 1.40 | 2.60 | 0.59 | 0.998 | Br 80% |
| 2 | 0.18 to 1.45 | 2.28 | 0.60 | 0.998 | Br 80% |
| 3 | 0.27 to 1.49 | 2.32 | 0.75 | 0.997 | Br 80% |
| 4 | 0.68 to 1.52 | 2.10 | 0.44 | 0.997 | Br 79% |
| 5 | 0.94 to 1.61 | 1.93 | 0.41 | 0.996 | Br 79% |
| 6 | 1.27 to 1.77 | 1.81 | 0.17 | 0.995 | Br 81% |
| 7 | 1.53 to 1.81 | 1.80 | 0.19 | 0.994 | Br 82% |
| 8 | 1.67 to 1.94 | 1.75 | 0.17 | 0.993 | Br 85% |
| 9 | 1.76 to 2.06 | 1.84 | 0.22 | 0.992 | Br 89% |
| 10 | 1.80 to 2.09 | 1.77 | 0.22 | 0.992 | Br 88% |
| 11 | 1.94 to 2.17 | 1.57 | 0.13 | 0.991 | Br 88% |
| 12 | 1.98 to 2.31 | 1.57 | 0.16 | 0.990 | Br 93% |
| 13 | 2.21 to 2.38 | 1.28 | 0.15 | 0.989 | Br 90% |
| 14 | 2.26 to 2.42 | 1.20 | 0.24 | 0.988 | Br 88% |
| 15 | 2.34 to 2.50 | 1.28 | 0.24 | 0.988 | Br 90% |
| 16 | 2.36 to 2.55 | 1.11 | 0.19 | 0.987 | Br 92% |
| 17 | 2.44 to 2.63 | 1.08 | 0.20 | 0.986 | Br 92% |
| 18 | 2.49 to 2.74 | 1.03 | 0.18 | 0.986 | Br 94% |
| 19 | 2.55 to 2.84 | 1.06 | 0.22 | 0.985 | Br 95% |
| 20 | 2.64 to 2.89 | 1.09 | 0.12 | 0.984 | Br 93% |
| 21 | 2.72 to 2.94 | 1.02 | 0.18 | 0.983 | Br 93% |
| 22 | 2.76 to 3.05 | 0.86 | 0.15 | 0.982 | Br 87% |
| 23 | 2.80 to 3.14 | 0.78 | 0.16 | 0.981 | Br 88% |
| 24 | 3.06 to 3.21 | 0.66 | 0.14 | 0.979 | Br 92% |
| 25 | 3.09 to 3.27 | 0.69 | 0.12 | 0.979 | Br 91% |
| 26 | 3.15 to 3.37 | 0.72 | 0.10 | 0.978 | Br 89% |
| 27 | 3.27 to 3.45 | 0.59 | 0.08 | 0.976 | Br 87% |
| 28 | 3.34 to 3.50 | 0.63 | 0.09 | 0.975 | Br 84% |
| 29 | 3.39 to 3.56 | 0.65 | 0.13 | 0.974 | Br 87% |
| 30 | 3.50 to 3.65 | 0.68 | 0.10 | 0.973 | Br 89% |
| 31 | 3.56 to 3.68 | 0.76 | 0.09 | 0.972 | Br 92% |
| 32 | 3.62 to 3.74 | 0.75 | 0.10 | 0.972 | Br 92% |
| 33 | 3.66 to 3.78 | 0.81 | 0.11 | 0.971 | Br 94% |
| 34 | 3.71 to 3.88 | 0.66 | 0.13 | 0.970 | Br 93% |
| 35 | 3.75 to 3.92 | 0.60 | 0.14 | 0.969 | Br 89% |
| 36 | 3.80 to 3.98 | 0.71 | 0.12 | 0.968 | Br 94% |
| 37 | 3.93 to 4.10 | 0.58 | 0.11 | 0.966 | Br 91% |
| 38 | 4.32 to 4.50 | 0.80 | 0.05 | 0.960 | Br 95% |
| 39 | 4.46 to 4.59 | 0.74 | 0.09 | 0.958 | Br 95% |
| 40 | 4.68 to 4.99 | 0.85 | 0.29 | 0.951 | Br 77% |
| 41 | 4.74 to 5.14 | 0.86 | 0.13 | 0.950 | Br 78% |
| 42 | 5.16 to 5.47 | 1.16 | 0.30 | 0.941 | Br 56% |
| 43 | 5.20 to 5.53 | 0.97 | 0.22 | 0.940 | Br 56% |
| 44 | 5.52 to 5.70 | 1.18 | 0.61 | 0.935 | Br 55% |
| 45 | 5.66 to 5.87 | 0.76 | 0.57 | 0.933 | Br 75% |
| 46 | 5.67 to 5.99 | 1.17 | 0.30 | 0.931 | Br 43% |
| 47 | 5.92 to 6.08 | 1.18 | 0.18 | 0.927 | Br 38% |
| 48 | 6.02 to 6.24 | 1.12 | 0.16 | 0.924 | Br 38% |
| 49 | 6.10 to 6.31 | 1.43 | 0.32 | 0.922 | Li 50% |
| 50 | 6.18 to 6.46 | 1.22 | 0.35 | 0.919 | Li 41% |
| 51 | 6.25 to 6.66 | 0.97 | 0.27 | 0.914 | Li 32% |
| 52 | 6.52 to 6.84 | 1.18 | 0.34 | 0.910 | Li 46% |
| 53 | 6.83 to 7.29 | 1.20 | 0.23 | 0.901 | Li 55% |
| 54 | 7.11 to 7.37 | 1.51 | 0.17 | 0.895 | Li 77% |
| 55 | 7.28 to 7.78 | 1.36 | 0.17 | 0.889 | Li 71% |
| 56 | 7.47 to 8.05 | 1.24 | 0.11 | 0.882 | Li 70% |
| 57 | 7.90 to 8.25 | 1.16 | 0.15 | 0.872 | Li 68% |
| 58 | 8.01 to 8.51 | 1.10 | 0.12 | 0.866 | Li 67% |
| 59 | 8.20 to 8.63 | 1.05 | 0.10 | 0.862 | Li 68% |
| 60 | 8.39 to 8.79 | 1.04 | 0.09 | 0.856 | Li 73% |
| 61 | 8.52 to 9.03 | 1.05 | 0.09 | 0.851 | Li 76% |
| 62 | 8.74 to 9.24 | 1.06 | 0.07 | 0.844 | Li 79% |
| 63 | 9.06 to 9.76 | 1.03 | 0.06 | 0.832 | Li 88% |

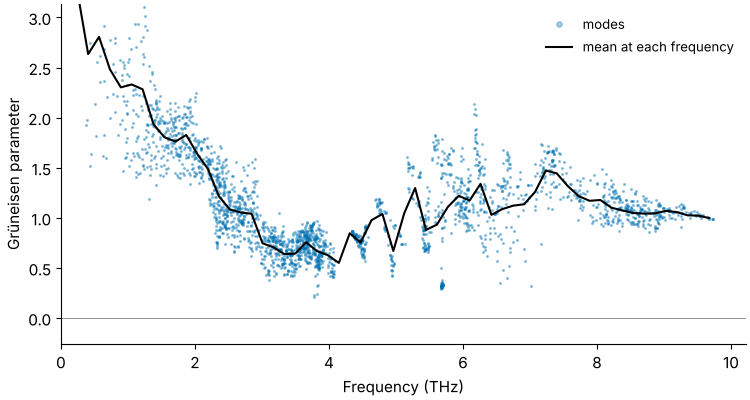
The volume Grüneisen parameters of 2,500 modes of S72 picked at random from the mesh, of which 19 lie outside the plot. A positive one softens as the crystal swells. Modes with a negative one hold 0.0% of the heat capacity at 300 K.

#### Expansion to first order

Warming at a fixed cell builds up a thermal pressure, positive in compression, whose slope with temperature is Σ c·γᵢ/V over the modes, where c is a mode's heat capacity. Letting the cell yield turns that into α = S·Σ c·γ/V. At 300 K, Cv = 2.8552 k per atom and V = 25.378 Å³ per atom, so Cv/V = 1.5533 MPa/K.

| Direction | γ, weighted by heat capacity | Thermal pressure's slope (MPa/K) | α (10⁻⁶/K) |
| --- | --- | --- | --- |
| xx | 0.777 | 1.207 | 39.81 |
| yy | 1.378 | 2.141 | 27.85 |
| zz | 1.333 | 2.071 | 31.86 |
| yz | 0.000 | 0.000 | 0.45 |
| xz | 0.039 | 0.061 | −1.19 |
| xy | 0.008 | 0.012 | −7.39 |

The first three add up to a volume coefficient of 99.5×10⁻⁶/K, and the shears are engineering strains. The tensor's principal values are 26.8, 31.8, 40.9×10⁻⁶/K. Zero-point motion alone swells the static cell by 0.92% in volume. The heat capacity at constant pressure adds T·V·α·C·α, which is 0.0957 k per atom at 300 K.

| T (K) | γ = αBV/Cv | α along a (10⁻⁶/K) | along b | along c | α volume | Volume over the static one (%) | Cp (J/(K mol of atoms)) |
| --- | --- | --- | --- | --- | --- | --- | --- |
| 30 | 1.593 | 18.92 | 5.85 | 7.04 | 31.87 | 0.955 | 4.822 |
| 40 | 1.385 | 23.73 | 8.79 | 10.19 | 42.77 | 0.993 | 7.450 |
| 50 | 1.268 | 27.20 | 11.41 | 12.90 | 51.57 | 1.040 | 9.821 |
| 75 | 1.132 | 32.50 | 16.63 | 18.45 | 67.63 | 1.191 | 14.465 |
| 100 | 1.078 | 35.33 | 20.20 | 22.50 | 78.11 | 1.374 | 17.600 |
| 125 | 1.051 | 37.00 | 22.58 | 25.32 | 84.99 | 1.578 | 19.702 |
| 150 | 1.036 | 38.05 | 24.18 | 27.27 | 89.60 | 1.797 | 21.137 |
| 200 | 1.021 | 39.22 | 26.07 | 29.60 | 95.02 | 2.260 | 22.891 |
| 250 | 1.013 | 39.82 | 27.07 | 30.85 | 97.87 | 2.743 | 23.890 |
| 300 | 1.009 | 40.16 | 27.65 | 31.59 | 99.53 | 3.237 | 24.535 |
| 350 | 1.007 | 40.37 | 28.01 | 32.05 | 100.57 | 3.737 | 24.995 |
| 400 | 1.005 | 40.51 | 28.26 | 32.35 | 101.27 | 4.242 | 25.351 |
| 450 | 1.004 | 40.61 | 28.43 | 32.57 | 101.75 | 4.749 | 25.644 |
| 500 | 1.003 | 40.68 | 28.55 | 32.72 | 102.10 | 5.259 | 25.896 |

Under 30 K the mesh is too coarse for the few modes that count. By 600 K the strain from warming has passed 1.7% in the mean or 3% in one direction, and a theory of first order gives no value.

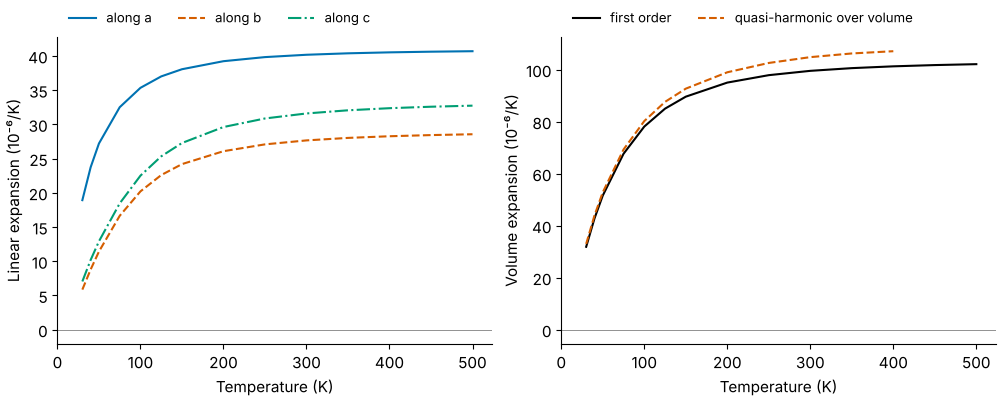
The coefficients of thermal expansion of S72, along the conventional cell's axes to first order (left) and of its volume (right). The first-order curves end before the strain from warming passes 1.7% in the mean or 3% in one direction. The quasi-harmonic curve ends where its least free energy leaves the volumes in the fit, or at 1,000 K.

#### The quasi-harmonic approximation over volume

At each of these volumes the cell's shape and the atoms were relaxed in the static potential, and the phonons were calculated again. Energies are in meV per atom, the static one being measured from the static minimum.

| Change (%) | Volume (Å³/atom) | Static energy | Static pressure (GPa) | Lowest mode (THz) | Mean (THz) | Phonons' free energy at 0 K | 300 K | 600 K | 900 K | In the fit |
| --- | --- | --- | --- | --- | --- | --- | --- | --- | --- | --- |
| −3.5 | 24.490 | 1.73 | 0.660 | 0.18 | 4.457 | 27.65 | −36.44 | −183.51 | −370.48 | yes |
| −2.0 | 24.871 | 0.54 | 0.349 | 0.17 | 4.394 | 27.26 | −37.74 | −186.04 | −374.25 | yes |
| −1.0 | 25.125 | 0.13 | 0.166 | 0.16 | 4.354 | 27.01 | −38.58 | −187.67 | −376.68 | yes |
| 0.0 | 25.378 | 0.00 | 0.000 | 0.15 | 4.317 | 26.78 | −39.41 | −189.27 | −379.06 | yes |
| 1.0 | 25.632 | 0.12 | −0.149 | 0.14 | 4.281 | 26.56 | −40.19 | −190.80 | −381.35 | yes |
| 2.0 | 25.886 | 0.47 | −0.283 | 0.13 | 4.246 | 26.34 | −40.97 | −192.30 | −383.59 | yes |
| 3.5 | 26.267 | 1.35 | −0.455 | 0.11 | 4.199 | 26.05 | −42.07 | −194.44 | −386.79 | yes |
| 5.0 | 26.647 | 2.60 | −0.595 | 0.10 | 4.158 | 25.79 | −43.02 | −196.28 | −389.51 | yes |
| 7.0 | 27.155 | 4.73 | −0.738 | 0.05 | 4.115 | 25.53 | −44.11 | −198.41 | −392.68 | no |
| 9.5 | 27.789 | 7.90 | −0.852 | 0.07i | 4.076 | 25.28 | −45.20 | −200.51 | −395.80 | no |

Modes that are imaginary or under 0.1 THz are left out of the sums, and take their entropy with them. So the fit uses the longest run of volumes round the static one in which a real lowest mode keeps a third of its frequency, the share that is left out changes by under 0.05%, the cell relaxed, and the results lie on smooth curves.

The static energy is fitted by a third-order Birch–Murnaghan curve, which gives the calculated pressures within 0.01 GPa, and the phonons' free energy by a parabola, which misses it at 300 K by at most 0.036 meV per atom. Their sum F is least at the equilibrium volume. There B = V·∂²F/∂V², α = (∂s/∂V)/B with s the entropy, and Cp = Cv + T·V·B·α².

| T (K) | Volume (Å³/atom) | B (GPa) | α volume (10⁻⁶/K) | The same to first order | Cp (J/(K mol of atoms)) |
| --- | --- | --- | --- | --- | --- |
| 0 | 25.6103 | 15.1 | 0.0 | 0.0 | 0.000 |
| 50 | 25.6427 | 14.9 | 52.8 | 51.6 | 9.919 |
| 75 | 25.6826 | 14.8 | 69.3 | 67.6 | 14.569 |
| 100 | 25.7306 | 14.6 | 80.2 | 78.1 | 17.698 |
| 125 | 25.7850 | 14.4 | 87.6 | 85.0 | 19.784 |
| 150 | 25.8433 | 14.2 | 92.7 | 89.6 | 21.201 |
| 200 | 25.9678 | 13.8 | 99.0 | 95.0 | 22.913 |
| 250 | 26.0989 | 13.4 | 102.6 | 97.9 | 23.870 |
| 300 | 26.2348 | 13.0 | 104.8 | 99.5 | 24.472 |
| 350 | 26.3734 | 12.7 | 106.2 | 100.6 | 24.886 |
| 400 | 26.5147 | 12.3 | 107.1 | 101.3 | 25.191 |

By 450 K the least free energy has left the volumes in the fit, and no value is given.

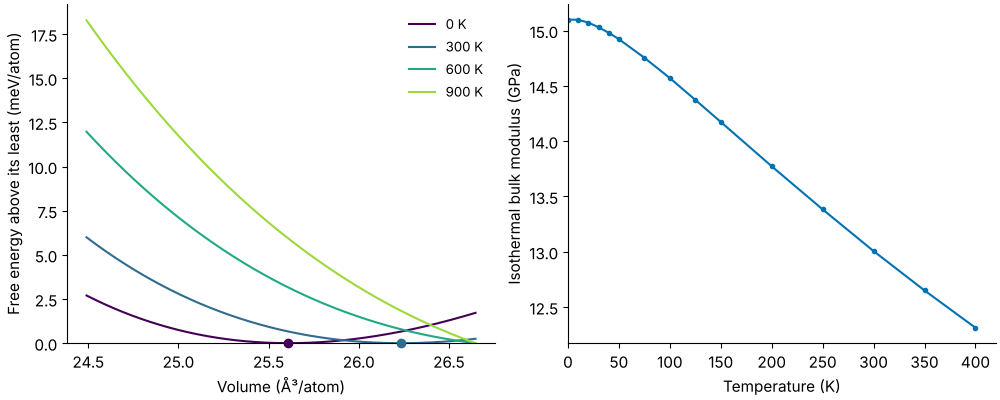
The fitted quasi-harmonic free energy of S72 against volume, each curve measured from its own lowest value, with a dot on each minimum that lies inside the range (left). The bulk modulus is the curvature at the minimum (right).

#### Error bars

The first-order calculation was repeated with a supercell of 105 atoms, a mesh of 8×8×4 and strains of ±1.0%. Its lowest mode is 0.66i THz. At 300 K the two runs give the following.

| Run | α along a (10⁻⁶/K) | along b | along c | α volume | γ = αBV/Cv | Static B (GPa) | Cp (J/(K mol of atoms)) | Entropy (J/(K mol of atoms)) |
| --- | --- | --- | --- | --- | --- | --- | --- | --- |
| Main | 40.16 | 27.65 | 31.59 | 99.53 | 1.01 | 15.75 | 24.53 | 38.87 |
| Repeated | 43.45 | 27.39 | 32.82 | 103.82 | 1.06 | 15.76 | 24.55 | 38.80 |

The fit over volume was repeated without an outer volume.

| Fit | B (GPa) | α volume (10⁻⁶/K) |
| --- | --- | --- |
| All volumes | 13.01 | 104.80 |
| Without the smallest | 13.22 | 102.40 |
| Without the largest | 12.59 | 111.97 |

| Value | Source | Arithmetic | Change |
| --- | --- | --- | --- |
| Volume expansion, first order (10⁻⁶/K) | supercell, mesh and strain | 103.82 − 99.53 | 4.29 |
| Volume expansion, first order (10⁻⁶/K) | the two theories | 104.80 − 99.53 | 5.27 |
| Volume expansion, quasi-harmonic over volume (10⁻⁶/K) | the two theories | 99.53 − 104.80 | −5.27 |
| Volume expansion, quasi-harmonic over volume (10⁻⁶/K) | the fit's range | 111.97 − 104.80 | 7.17 |
| Grüneisen parameter, αBV/Cv | supercell, mesh and strain | 1.06 − 1.01 | 0.05 |
| Grüneisen parameter, αBV/Cv | the two theories | 5.27 × 0.0101, which is BV/Cv in 10⁶ K | 0.05 |
| Cp (J/(K mol of atoms)) | supercell, mesh and strain | 24.55 − 24.53 | 0.02 |
| Cp (J/(K mol of atoms)) | the expansion's bar | 2 × 6.80/99.53 × 0.80, which is Cp − Cv | 0.11 |
| Vibrational entropy (J/(K mol of atoms)) | supercell, mesh and strain | 38.80 − 38.87 | −0.07 |
| Static bulk modulus (GPa) | supercell, mesh and strain | 15.76 − 15.75 | 0.01 |
| Bulk modulus, quasi-harmonic over volume (GPa) | the fit's range | 12.59 − 13.01 | −0.42 |

A value's bar is the root of the sum of the squares of its changes, and at least one in the last place that is printed.

### The polymorph's values

| At 300 K | Value | Error bar | The bar covers |
| --- | --- | --- | --- |
| Volume expansion, first order (10⁻⁶/K) | 99.5 | ±6.8 | supercell, mesh and strain; the two theories |
| Volume expansion, quasi-harmonic over volume (10⁻⁶/K) | 104.8 | ±8.9 | the two theories; the fit's range |
| Grüneisen parameter, αBV/Cv | 1.01 | ±0.07 | supercell, mesh and strain; the two theories |
| Cp (J/(K mol of atoms)) | 24.53 | ±0.11 | supercell, mesh and strain; the expansion's bar |
| Vibrational entropy (J/(K mol of atoms)) | 38.87 | ±0.07 | supercell, mesh and strain |
| Static bulk modulus (GPa) | 15.8 | ±0.1 | supercell, mesh and strain |
| Bulk modulus, quasi-harmonic over volume (GPa) | 13.0 | ±0.4 | the fit's range |
| Cp (J/(g K)) | 0.374 | ±0.002 | supercell, mesh and strain; the expansion's bar |
| Debye temperature of the hot limit, from the mean square frequency (K) | 303 | not calculated | nothing |

The linear expansion of S72 at 300 K, to first order and in 10⁻⁶/K, is:

| Run | Along a | Along b | Along c | Least principal value | Middle | Greatest |
| --- | --- | --- | --- | --- | --- | --- |
| Main | 40.2 | 27.6 | 31.6 | 26.8 | 31.8 | 40.9 |
| Repeated with other settings | 43.4 | 27.4 | 32.8 | 25.5 | 33.1 | 45.2 |

As a test, six supercells were drawn from the harmonic phonons' own distribution of displacements, with zero-point motion. This is the rms force that the harmonic constants miss in them, as a share of the whole, at the first of 100, 300 and 600 K where it passes 40%. A large share need not shift an element's mean frequency much.

| T (K) | All atoms of S72 | Li | Fe | Br | Sn |
| --- | --- | --- | --- | --- | --- |
| 300 | 33% | 47% | 35% | 32% | 23% |
| 600 | 46% | 60% | 51% | 44% | 29% |

No bar covers anharmonicity beyond the quasi-harmonic level or the functional's error. The potential has no spins, so magnetic order, its heat capacity and its coupling to the lattice are left out. In S72 46% of the rms force at 600 K isn't harmonic, so its values at that temperature and above are rough. For Li in S72 47% of the rms force isn't harmonic at 300 K, so that element's motion is rough from there. No separate long-range electric term is added to the phonons, so the splitting of longitudinal from transverse optical modes is missing at Γ and rough near it. Values above room temperature assume that the phase survives.

The route over volume fits a parabola to the phonons' free energy and entropy. On the same volumes, other polynomials give:

| T (K) | Fit | Volume expansion (10⁻⁶/K) | Bulk modulus (GPa) |
| --- | --- | --- | --- |
| 300 | Parabola, as above | 104.8 | 13.0 |
| 300 | Cubic | 95.8 | 14.1 |
| 300 | Quartic | 92.0 | 14.8 |
| 400 | Parabola, as above | 107.1 | 12.3 |
| 400 | Cubic | 88.0 | 14.5 |
| 400 | Quartic | 74.6 | 16.9 |

So these quasi-harmonic values hang on the fit's order, which no bar covers. The higher orders also follow the noise more, so they don't replace the parabola's.

## Inelastic neutron scattering of polymorph S72

The phonons here are calculated in the learned interatomic potential that was used for the structure search.

A neutron that creates a phonon loses that phonon's energy, so the scattering at each momentum transfer Q maps the spectrum. For one mode of angular frequency ω and eigenvector e, the strength is |Σ b·exp(−Q·U·Q/2)·(Q·e)/√m|²·(n + 1)·ħ/(2ω). Σ runs over the primitive cell's N atoms, b is the natural element's coherent scattering length in pymatgen's table, U the atom's mean square displacement, m its mass and n the mode's occupation. The dynamical matrix is taken at Q with the atoms' positions in its phases, so e already holds the phase factor through which the atoms interfere. S(Q, E) is the sum of the strengths in an energy bin, averaged over the directions of Q, and divided by N and by the bin's width. Modes under 0.1 THz are left out.

### Polymorph S72

The phonons are the learned potential's, from a supercell of 210 atoms. In each of 40 shells of Q, 0.25 1/Å thick, 100 vectors were drawn at random. The table gives S(Q, E) in thousandths of fm² per meV and atom, averaged over ranges of Q in 1/Å. Empty rows are skipped. Below the optical modes the scattering comes from few of the vectors, and is the least sure. Warming fills the low modes, but its thermal factor also weakens every one-phonon line, so the warm spectrum can lie under the cold one at high energies.

| Energy (meV) | 20 K, Q 0 to 2 | 20 K, Q 2 to 4 | 20 K, Q 4 to 6 | 20 K, Q 6 to 8 | 20 K, Q 8 to 10 | 300 K, Q 2 to 10 |
| --- | --- | --- | --- | --- | --- | --- |
| 0.0 to 1.0 | 1.2 | 30.7 | 51.9 | 78.6 | 259.2 | 492.2 |
| 1.0 to 2.1 | 2.2 | 75.0 | 84.9 | 96.3 | 194.2 | 541.1 |
| 2.1 to 3.1 | 3.8 | 50.7 | 97.7 | 259.0 | 277.9 | 612.2 |
| 3.1 to 4.2 | 5.1 | 56.5 | 137.2 | 190.5 | 335.6 | 520.7 |
| 4.2 to 5.2 | 6.0 | 82.3 | 175.3 | 287.9 | 360.5 | 565.2 |
| 5.2 to 6.3 | 6.9 | 73.5 | 183.1 | 323.1 | 452.3 | 544.6 |
| 6.3 to 7.3 | 6.7 | 61.5 | 137.7 | 261.0 | 365.8 | 376.8 |
| 7.3 to 8.4 | 8.7 | 72.6 | 173.2 | 297.3 | 500.1 | 410.4 |
| 8.4 to 9.4 | 6.7 | 48.3 | 124.8 | 208.0 | 320.7 | 253.6 |
| 9.4 to 10.5 | 10.2 | 83.3 | 182.4 | 353.6 | 541.3 | 382.7 |
| 10.5 to 11.5 | 8.7 | 58.2 | 145.7 | 286.4 | 397.2 | 271.2 |
| 11.5 to 12.6 | 4.7 | 38.0 | 88.6 | 171.4 | 259.1 | 162.4 |
| 12.6 to 13.6 | 6.2 | 44.4 | 118.6 | 225.3 | 348.5 | 197.4 |
| 13.6 to 14.7 | 5.2 | 40.5 | 109.0 | 191.1 | 298.2 | 163.8 |
| 14.7 to 15.7 | 6.6 | 47.5 | 135.8 | 238.1 | 357.9 | 186.9 |
| 15.7 to 16.8 | 3.7 | 33.1 | 99.7 | 172.9 | 258.0 | 135.2 |
| 16.8 to 17.8 | 0.2 | 1.8 | 5.8 | 8.0 | 15.0 | 7.1 |
| 17.8 to 18.9 | 2.2 | 16.8 | 48.3 | 83.3 | 126.8 | 60.0 |
| 18.9 to 19.9 | 1.5 | 6.4 | 19.4 | 38.5 | 61.2 | 27.0 |
| 19.9 to 21.0 | 2.1 | 12.4 | 29.6 | 54.4 | 85.3 | 38.1 |
| 21.0 to 22.0 | 2.1 | 8.4 | 24.3 | 42.5 | 63.2 | 26.9 |
| 22.0 to 23.1 | 3.6 | 15.0 | 41.3 | 70.7 | 109.1 | 44.2 |
| 23.1 to 24.1 | 3.6 | 17.0 | 49.6 | 87.6 | 136.6 | 51.8 |
| 24.1 to 25.2 | 3.2 | 14.8 | 39.9 | 69.4 | 98.0 | 39.9 |
| 25.2 to 26.2 | 2.7 | 13.2 | 34.0 | 62.5 | 86.5 | 33.2 |
| 26.2 to 27.3 | 1.9 | 9.2 | 25.7 | 42.9 | 61.2 | 24.2 |
| 27.3 to 28.3 | 1.4 | 7.7 | 21.7 | 39.3 | 57.8 | 20.9 |
| 28.3 to 29.4 | 0.8 | 4.4 | 13.4 | 22.0 | 31.9 | 11.1 |
| 29.4 to 30.4 | 1.2 | 7.4 | 18.7 | 29.4 | 42.7 | 14.5 |
| 30.4 to 31.5 | 0.9 | 5.5 | 13.4 | 22.2 | 27.8 | 10.2 |
| 31.5 to 32.5 | 0.7 | 4.6 | 10.9 | 19.4 | 22.9 | 8.5 |
| 32.5 to 33.6 | 0.8 | 5.5 | 13.9 | 23.6 | 32.5 | 11.2 |
| 33.6 to 34.6 | 1.4 | 8.1 | 19.7 | 35.4 | 47.4 | 16.2 |
| 34.6 to 35.7 | 1.2 | 8.6 | 19.1 | 33.2 | 42.9 | 14.8 |
| 35.7 to 36.7 | 1.0 | 6.5 | 14.5 | 25.2 | 34.5 | 11.1 |
| 36.7 to 37.8 | 0.6 | 3.5 | 8.7 | 14.8 | 20.2 | 6.4 |
| 37.8 to 38.8 | 0.4 | 2.3 | 5.2 | 9.0 | 12.5 | 3.7 |
| 38.8 to 39.9 | 0.2 | 1.3 | 3.3 | 4.7 | 4.6 | 1.9 |
| 39.9 to 40.9 | 0.1 | 0.4 | 1.1 | 1.4 | 2.9 | 0.7 |

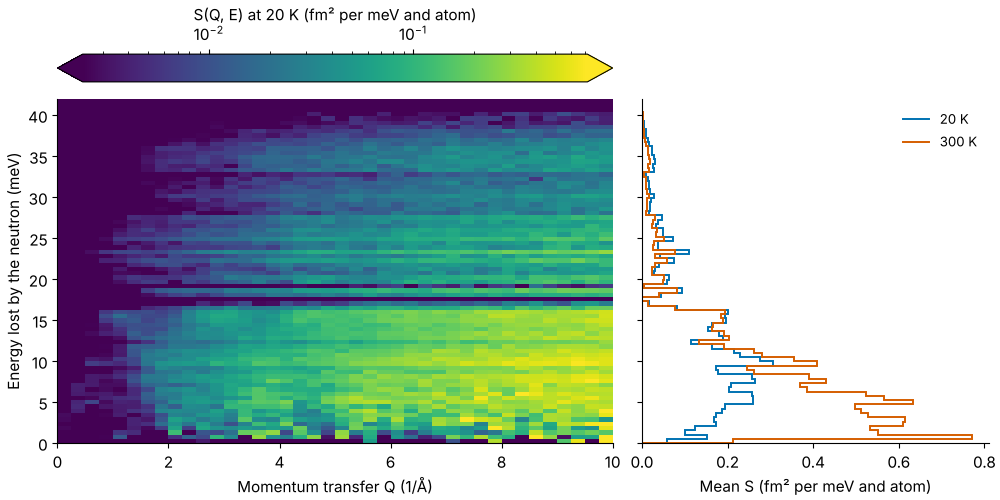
The coherent one-phonon scattering by a powder of S72 at 20 K (left, on a logarithmic scale), and its mean over Q from 2 to 10 1/Å at two temperatures (right). The speckle comes from sampling 100 vectors in each shell of Q.

These are the peaks of the mean spectrum at 20 K. A peak is a bin, 0.52 meV wide, that stands over three combined standard errors above the dip between it and any higher one. The search starts after the first bin that lies wholly above 0.1 THz, and at most the ten highest are listed.

| Energy (meV) | THz | S (fm² per meV and atom) | Standard error of S over ten batches of directions |
| --- | --- | --- | --- |
| 7.6 | 1.84 | 0.2646 | ±0.0089 |
| 9.7 | 2.35 | 0.3049 | ±0.0077 |
| 12.9 | 3.11 | 0.1881 | ±0.0050 |
| 16.0 | 3.87 | 0.2012 | ±0.0040 |
| 18.6 | 4.50 | 0.0935 | ±0.0019 |
| 20.2 | 4.88 | 0.0621 | ±0.0032 |
| 22.3 | 5.39 | 0.0755 | ±0.0028 |
| 23.3 | 5.64 | 0.1088 | ±0.0029 |
| 24.9 | 6.03 | 0.0728 | ±0.0020 |
| 27.5 | 6.66 | 0.0472 | ±0.0018 |

### Limits

As a test, six supercells were drawn from the harmonic phonons' own distribution of displacements, with zero-point motion. This is the rms force that the harmonic constants miss in them, as a share of the whole, at the first of 100, 300 and 600 K where it passes 40%. A large share need not shift an element's mean frequency much.

| T (K) | All atoms of S72 | Li | Fe | Br | Sn |
| --- | --- | --- | --- | --- | --- |
| 300 | 33% | 47% | 35% | 32% | 23% |
| 600 | 46% | 60% | 51% | 44% | 29% |

The bars cover the sampling alone. Incoherent scattering, absorption, scattering by several phonons and the modes' widths are left out, as is which Q and E an instrument can reach. In S72 46% of the rms force at 600 K isn't harmonic, so its values at that temperature and above are rough. For Li in S72 47% of the rms force isn't harmonic at 300 K, so that element's motion is rough from there. No separate long-range electric term is added to the phonons, so the splitting of longitudinal from transverse optical modes is missing at Γ and rough near it. The potential has no spins, and magnetic scattering is left out.

## Powder patterns and thermal motion of polymorph S72

DFT here is VASP in r²SCAN+rVV10.

The phonons here are calculated in the learned interatomic potential that was used for the structure search.

A powder pattern is how a laboratory would recognise the phase. The lines' places follow from the cell by Bragg's law, λ = 2d sin θ, and their strengths from the structure factor F = Σ f·exp(−2π² g·U·g)·exp(2πi g·r), summed over the atoms. Here g is the reciprocal vector of length 1/d, r an atom's place, U its tensor of mean square displacements, and f its scattering strength. For X-rays f starts at the atomic number and falls with sin θ/λ, and for neutrons it's a fixed length, which doesn't grow with the atomic number. Both come from standard tables for neutral, natural atoms. The wavelength is set to λ = 1.5406 Å (copper Kα₁) throughout.

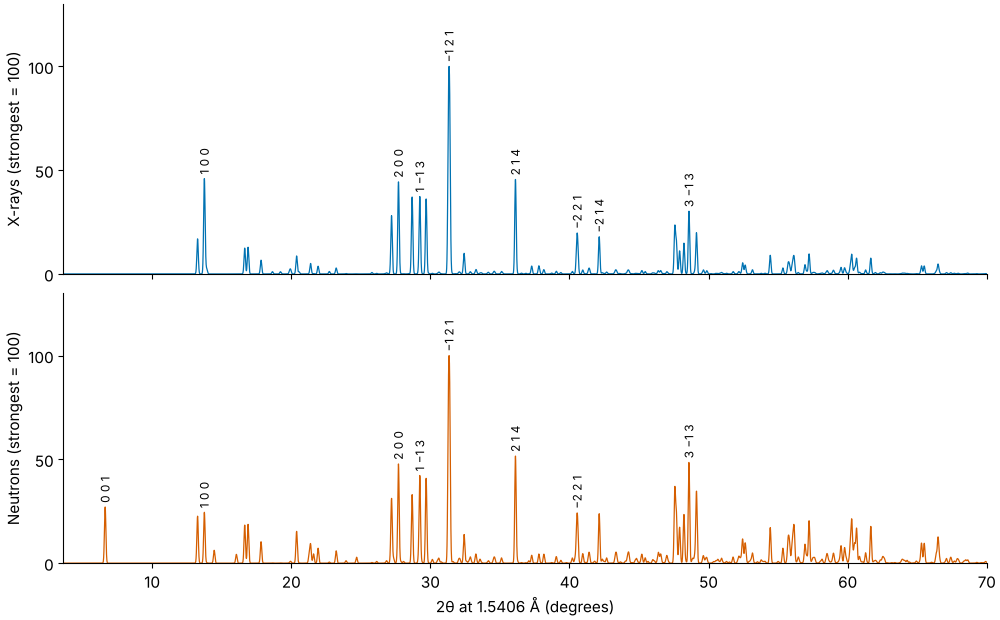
The calculated powder pattern of S72, for X-rays (top) and neutrons (bottom). Lines are given a full width of 0.12°, and some strong peaks are labelled, in the conventional cell of S72, by the reflection that adds the most at their top.

### Polymorph S72

DFT's static cell, in P-1, has a = 6.426, b = 6.520 and c = 13.690 Å, with α = 76.6°, β = 81.7° and γ = 86.1°. The thermal strain comes from the learned potential's phonons in twelve strained cells. To first order it is the elastic compliance times Σ E·γ/V, where E is a mode's energy with its zero-point part, γ its Grüneisen tensor and V the volume. At 300 K that gives 1.26%, 0.92% and 1.06% along a, b and c. The cell then has a = 6.506, b = 6.579 and c = 13.835 Å, with α = 76.6°, β = 81.7° and γ = 86.3°, which is 3.3% larger in volume. The fractional coordinates are left as DFT's.

#### Thermal motion

An atom of mass m has U = Σ E·e·e*/(m·ω²), averaged over the mesh's wave vectors and summed over the branches, where E is a mode's energy with its zero-point part and e the atom's part of its eigenvector. These come from the learned potential's harmonic phonons, on a mesh of 12×12×6. A finite mesh misses a little of the longest waves' motion. At 300 K the distinct sites have the following, in Å², with B = 8π²U for the mean.

| Element and Wyckoff letter | x | y | z | Least U | Middle | Greatest | Mean U | B |
| --- | --- | --- | --- | --- | --- | --- | --- | --- |
| Li i | 0.5034 | 0.6438 | 0.2127 | 0.0251 | 0.0290 | 0.0495 | 0.0345 | 2.73 |
| Li i | 0.5036 | 0.0727 | 0.3533 | 0.0252 | 0.0275 | 0.0480 | 0.0336 | 2.65 |
| Fe i | 0.4973 | 0.2099 | 0.0817 | 0.0139 | 0.0147 | 0.0263 | 0.0183 | 1.44 |
| Br i | 0.2662 | 0.4159 | 0.3734 | 0.0145 | 0.0196 | 0.0234 | 0.0192 | 1.51 |
| Br i | 0.7379 | 0.9992 | 0.7795 | 0.0158 | 0.0199 | 0.0246 | 0.0201 | 1.59 |
| Br i | 0.2582 | 0.2760 | 0.6545 | 0.0146 | 0.0195 | 0.0235 | 0.0192 | 1.51 |
| Br i | 0.7264 | 0.8853 | 0.0500 | 0.0143 | 0.0165 | 0.0215 | 0.0174 | 1.38 |
| Br i | 0.2605 | 0.8352 | 0.5138 | 0.0144 | 0.0205 | 0.0230 | 0.0193 | 1.52 |
| Br i | 0.7280 | 0.4497 | 0.9213 | 0.0144 | 0.0164 | 0.0215 | 0.0174 | 1.38 |
| Br i | 0.2623 | 0.7072 | 0.8107 | 0.0157 | 0.0200 | 0.0246 | 0.0201 | 1.59 |
| Sn h | 0.5000 | 0.5000 | 0.5000 | 0.0120 | 0.0124 | 0.0210 | 0.0151 | 1.20 |

| T (K) | Mean U of Li | Mean U of Fe | Mean U of Br | Mean U of Sn |
| --- | --- | --- | --- | --- |
| 0 | 0.0112 | 0.0026 | 0.0025 | 0.0016 |
| 100 | 0.0156 | 0.0067 | 0.0067 | 0.0053 |
| 200 | 0.0242 | 0.0124 | 0.0128 | 0.0102 |
| 300 | 0.0340 | 0.0183 | 0.0190 | 0.0151 |
| 400 | 0.0443 | 0.0242 | 0.0252 | 0.0201 |
| 600 | 0.0653 | 0.0362 | 0.0377 | 0.0301 |
| 900 | 0.0971 | 0.0542 | 0.0564 | 0.0451 |

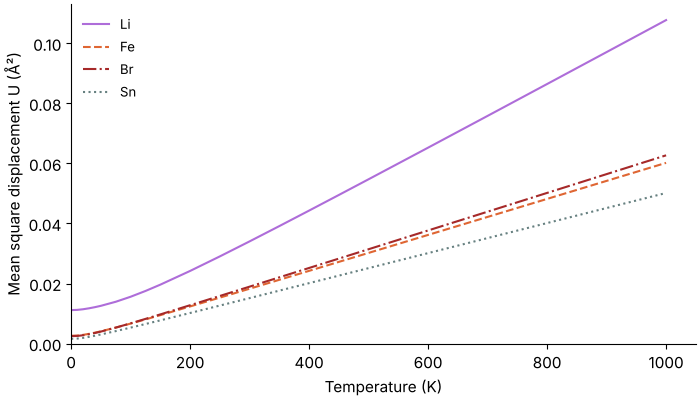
The harmonic mean square displacement along one direction in S72, averaged over directions and over each element's atoms. What remains at 0 K is zero-point motion.

#### The strongest X-ray line, worked through

For 1 1 −3, d = 2.8554 Å, so 2θ = 31.30° and sin θ/λ = 0.1751 per Å. Each element's sum is over its atoms in the calculated cell of 21, and holds their phases and thermal factors.

| Element | f (electrons) | Sum, real part | Imaginary part |
| --- | --- | --- | --- |
| Li | 1.81 | −3.693 | 0.000 |
| Fe | 20.91 | −1.865 | 0.000 |
| Br | 28.89 | −12.189 | 0.000 |
| Sn | 41.78 | −0.966 | 0.000 |

Adding f times each sum gives |F| = 438.2 electrons. The line's strength is |F|² times the number of equivalent reflections, 2, times the Lorentz and polarisation factor (1 + cos²2θ)/(sin²θ·cos θ) = 24.7. Neutrons have the same form without the factor 1 + cos²2θ.

#### Lines

From 2θ = 3.1° to 70°, 203 distinct reflections reach 1% of the strongest for X-rays or for neutrons. These are the 150 strongest. Reflections that overlap are listed apart.

| h k l | d (Å) | 2θ (°) | Equivalents | X-ray F (electrons) | X-ray strength (strongest = 100) | Neutron F (fm) | Neutron strength (strongest = 100) |
| --- | --- | --- | --- | --- | --- | --- | --- |
| 0 0 1 | 13.3397 | 6.62 | 2 | 1.9 | 0.0 | 13.4 | 37.9 |
| 0 0 2 | 6.6699 | 13.26 | 2 | 87.4 | 23.7 | 24.4 | 31.7 |
| 1 0 0 | 6.4344 | 13.75 | 2 | 148.4 | 63.5 | 26.3 | 34.2 |
| 0 1 0 | 6.3963 | 13.83 | 2 | 32.6 | 3.0 | 2.3 | 0.3 |
| 0 1 1 | 6.3522 | 13.93 | 2 | 32.3 | 2.9 | 2.1 | 0.2 |
| 1 0 1 | 6.1214 | 14.46 | 2 | 3.8 | 0.0 | 13.9 | 8.7 |
| 1 0 −1 | 5.5166 | 16.05 | 2 | 0.7 | 0.0 | 12.7 | 5.9 |
| 0 1 −1 | 5.3194 | 16.65 | 2 | 94.6 | 17.4 | 27.5 | 25.7 |
| 0 1 2 | 5.2441 | 16.89 | 2 | 97.5 | 18.0 | 28.1 | 26.2 |
| 1 0 2 | 4.9715 | 17.83 | 2 | 74.0 | 9.3 | 22.0 | 14.5 |
| 1 −1 0 | 4.4626 | 19.88 | 2 | 35.8 | 1.7 | 3.4 | 0.3 |
| 0 0 3 | 4.4466 | 19.95 | 2 | 44.1 | 2.6 | 7.0 | 1.2 |
| 1 1 2 | 4.3550 | 20.38 | 2 | 70.6 | 6.4 | 22.7 | 11.9 |
| 1 0 −2 | 4.3518 | 20.39 | 2 | 67.4 | 5.8 | 20.7 | 9.8 |
| 0 1 −2 | 4.1711 | 21.28 | 2 | 9.8 | 0.1 | 16.2 | 5.5 |
| 1 −1 1 | 4.1513 | 21.39 | 2 | 77.9 | 7.1 | 24.4 | 12.4 |
| 0 1 3 | 4.1106 | 21.60 | 2 | 15.4 | 0.3 | 17.5 | 6.2 |
| 1 1 −1 | 4.0501 | 21.93 | 2 | 68.6 | 5.2 | 22.5 | 10.1 |
| 1 0 3 | 3.9082 | 22.73 | 2 | 40.3 | 1.7 | 6.2 | 0.7 |
| −1 1 2 | 3.8262 | 23.23 | 2 | 63.9 | 4.0 | 21.6 | 8.3 |
| 1 −1 2 | 3.6019 | 24.70 | 2 | 9.6 | 0.1 | 15.9 | 4.0 |
| 0 1 4 | 3.2749 | 27.21 | 2 | 235.4 | 38.9 | 57.1 | 42.9 |
| −1 1 3 | 3.2580 | 27.35 | 2 | 5.7 | 0.0 | 15.4 | 3.1 |
| 2 0 1 | 3.2264 | 27.63 | 2 | 5.3 | 0.0 | 11.8 | 1.8 |
| 2 0 0 | 3.2172 | 27.71 | 2 | 303.0 | 62.1 | 72.3 | 66.4 |
| 1 1 4 | 3.1094 | 28.69 | 2 | 287.5 | 51.9 | 62.4 | 46.3 |
| 2 0 2 | 3.0607 | 29.15 | 2 | 39.2 | 0.9 | 15.1 | 2.6 |
| 1 −1 3 | 3.0518 | 29.24 | 2 | 293.6 | 51.9 | 71.4 | 58.5 |
| 1 2 1 | 3.0061 | 29.70 | 2 | 294.4 | 50.5 | 71.7 | 57.2 |
| 2 1 2 | 2.9186 | 30.61 | 2 | 43.7 | 1.0 | 17.3 | 3.1 |
| 1 1 −3 | 2.8554 | 31.30 | 2 | 438.2 | 100.0 | 99.4 | 99.8 |
| −1 2 1 | 2.8478 | 31.39 | 2 | 438.5 | 99.6 | 99.8 | 100.0 |
| 1 2 3 | 2.7915 | 32.04 | 2 | 37.7 | 0.7 | 15.0 | 2.2 |
| 2 −1 1 | 2.7840 | 32.13 | 2 | 36.7 | 0.7 | 15.6 | 2.3 |
| −1 1 4 | 2.7591 | 32.42 | 2 | 162.7 | 12.8 | 42.3 | 16.9 |
| 2 0 −2 | 2.7583 | 32.43 | 2 | 44.1 | 0.9 | 16.1 | 2.5 |
| 2 1 −1 | 2.7227 | 32.87 | 2 | 56.4 | 1.5 | 20.6 | 3.9 |
| 1 2 −1 | 2.6924 | 33.25 | 2 | 53.0 | 1.3 | 18.6 | 3.1 |
| 1 −2 1 | 2.6895 | 33.29 | 2 | 56.7 | 1.5 | 19.6 | 3.5 |
| 0 0 5 | 2.6679 | 33.56 | 2 | 37.6 | 0.6 | 17.3 | 2.6 |
| −2 1 2 | 2.5945 | 34.54 | 2 | 41.0 | 0.7 | 17.0 | 2.4 |
| 1 0 5 | 2.5888 | 34.62 | 2 | 46.6 | 0.9 | 19.4 | 3.2 |
| −1 2 3 | 2.5539 | 35.11 | 2 | 61.0 | 1.5 | 20.6 | 3.5 |
| 2 1 4 | 2.4851 | 36.12 | 2 | 406.9 | 63.2 | 96.5 | 72.1 |
| 2 −1 3 | 2.4099 | 37.28 | 2 | 122.4 | 5.3 | 27.0 | 5.3 |
| 2 2 1 | 2.3782 | 37.80 | 2 | 124.2 | 5.3 | 27.8 | 5.5 |
| 1 0 −5 | 2.3565 | 38.16 | 2 | 85.4 | 2.5 | 29.3 | 6.0 |
| 2 2 3 | 2.3045 | 39.06 | 2 | 74.3 | 1.8 | 24.5 | 4.0 |
| 0 1 −5 | 2.2862 | 39.38 | 2 | 49.9 | 0.8 | 17.0 | 1.9 |
| 1 1 6 | 2.2411 | 40.21 | 2 | 74.9 | 1.7 | 23.4 | 3.5 |
| −2 2 1 | 2.2245 | 40.52 | 2 | 241.2 | 17.2 | 58.4 | 21.4 |
| 2 1 −3 | 2.2208 | 40.59 | 2 | 239.8 | 17.0 | 57.9 | 21.0 |
| 2 0 5 | 2.2020 | 40.95 | 2 | 96.1 | 2.7 | 32.3 | 6.4 |
| 2 2 −1 | 2.1808 | 41.37 | 2 | 71.2 | 1.4 | 23.7 | 3.4 |
| 2 −2 1 | 2.1777 | 41.43 | 2 | 90.8 | 2.3 | 29.0 | 5.1 |
| −2 1 4 | 2.1429 | 42.14 | 2 | 303.6 | 25.0 | 75.1 | 33.1 |
| 0 3 0 | 2.1321 | 42.36 | 2 | 55.9 | 0.8 | 21.4 | 2.7 |
| 0 3 3 | 2.1174 | 42.67 | 2 | 68.4 | 1.2 | 24.8 | 3.5 |
| 1 1 −5 | 2.0884 | 43.29 | 2 | 81.8 | 1.7 | 25.4 | 3.6 |
| 0 2 −4 | 2.0855 | 43.35 | 2 | 70.8 | 1.3 | 26.4 | 3.9 |
| 3 1 2 | 2.0834 | 43.40 | 2 | 60.3 | 0.9 | 22.0 | 2.7 |
| −2 2 3 | 2.0486 | 44.17 | 2 | 83.6 | 1.7 | 27.2 | 4.0 |
| 1 2 6 | 2.0450 | 44.26 | 2 | 89.6 | 1.9 | 31.4 | 5.3 |
| 1 0 −6 | 2.0204 | 44.82 | 2 | 19.7 | 0.1 | 19.5 | 2.0 |
| 1 −3 0 | 2.0041 | 45.21 | 2 | 95.4 | 2.1 | 32.0 | 5.3 |
| 2 1 6 | 1.9943 | 45.44 | 2 | 84.0 | 1.6 | 26.5 | 3.6 |
| 3 1 −1 | 1.9721 | 45.98 | 2 | 55.9 | 0.7 | 21.4 | 2.3 |
| −1 3 3 | 1.9562 | 46.38 | 2 | 96.0 | 2.0 | 32.5 | 5.2 |
| 2 0 6 | 1.9541 | 46.43 | 2 | 32.6 | 0.2 | 22.4 | 2.5 |
| 1 2 −4 | 1.9493 | 46.55 | 2 | 92.7 | 1.9 | 32.6 | 5.2 |
| 2 0 −5 | 1.9318 | 47.00 | 2 | 81.6 | 1.4 | 29.5 | 4.2 |
| 0 3 −2 | 1.9099 | 47.57 | 2 | 387.1 | 30.9 | 101.2 | 48.6 |
| 0 0 7 | 1.9057 | 47.68 | 2 | 317.3 | 20.7 | 81.8 | 31.6 |
| −3 1 2 | 1.8996 | 47.84 | 2 | 63.7 | 0.8 | 23.6 | 2.6 |
| 1 0 7 | 1.8969 | 47.92 | 2 | 274.4 | 15.3 | 70.4 | 23.3 |
| 0 3 5 | 1.8855 | 48.23 | 2 | 322.1 | 20.7 | 84.1 | 32.8 |
| 1 3 5 | 1.8727 | 48.58 | 2 | 278.0 | 15.2 | 72.4 | 24.0 |
| 3 −1 3 | 1.8721 | 48.59 | 2 | 373.0 | 27.3 | 98.6 | 44.6 |
| 2 2 6 | 1.8575 | 49.00 | 2 | 87.2 | 1.5 | 31.3 | 4.4 |
| 0 2 −5 | 1.8536 | 49.11 | 2 | 19.1 | 0.1 | 19.4 | 1.7 |
| 3 2 1 | 1.8530 | 49.13 | 2 | 377.1 | 27.3 | 100.4 | 45.3 |
| 3 2 3 | 1.8363 | 49.61 | 2 | 70.2 | 0.9 | 24.5 | 2.7 |
| 1 −3 2 | 1.8350 | 49.64 | 2 | 100.5 | 1.9 | 24.5 | 2.7 |
| 1 2 7 | 1.8302 | 49.78 | 2 | 31.7 | 0.2 | 22.7 | 2.3 |
| 1 3 −2 | 1.8269 | 49.88 | 2 | 98.3 | 1.8 | 23.9 | 2.5 |
| 3 0 5 | 1.7915 | 50.93 | 2 | 74.6 | 1.0 | 27.8 | 3.3 |
| 1 0 −7 | 1.7647 | 51.76 | 2 | 85.4 | 1.2 | 27.4 | 3.1 |
| −1 3 5 | 1.7522 | 52.16 | 2 | 83.4 | 1.2 | 26.2 | 2.8 |
| 2 −3 0 | 1.7506 | 52.21 | 2 | 60.6 | 0.6 | 23.2 | 2.2 |
| 1 2 −5 | 1.7477 | 52.30 | 2 | 25.3 | 0.1 | 21.1 | 1.8 |
| 2 0 7 | 1.7440 | 52.42 | 2 | 129.6 | 2.8 | 39.6 | 6.3 |
| −3 2 1 | 1.7429 | 52.46 | 2 | 175.4 | 5.1 | 51.4 | 10.7 |
| 3 1 −3 | 1.7377 | 52.63 | 2 | 178.8 | 5.2 | 52.6 | 11.1 |
| 2 0 −6 | 1.7253 | 53.04 | 2 | 29.3 | 0.1 | 22.1 | 1.9 |
| 2 3 5 | 1.7217 | 53.15 | 2 | 132.0 | 2.8 | 39.8 | 6.2 |
| 2 2 −4 | 1.7031 | 53.78 | 2 | 50.1 | 0.4 | 21.6 | 1.8 |
| −3 1 4 | 1.6843 | 54.43 | 2 | 287.3 | 12.5 | 78.9 | 23.7 |
| 0 2 −6 | 1.6588 | 55.34 | 2 | 165.3 | 4.0 | 50.5 | 9.5 |
| 3 −1 5 | 1.6501 | 55.66 | 2 | 78.1 | 0.9 | 26.2 | 2.5 |
| 2 −3 2 | 1.6482 | 55.73 | 2 | 211.0 | 6.4 | 62.9 | 14.5 |
| 1 2 8 | 1.6458 | 55.81 | 2 | 190.9 | 5.2 | 58.0 | 12.3 |
| 0 4 2 | 1.6411 | 55.99 | 2 | 164.3 | 3.8 | 49.6 | 8.9 |
| 1 −2 6 | 1.6389 | 56.07 | 2 | 202.7 | 5.8 | 54.9 | 10.9 |
| 0 2 8 | 1.6375 | 56.12 | 2 | 151.4 | 3.2 | 40.0 | 5.8 |
| 0 3 −4 | 1.6368 | 56.15 | 2 | 68.4 | 0.7 | 23.6 | 2.0 |
| 2 3 −2 | 1.6365 | 56.16 | 2 | 215.8 | 6.6 | 64.5 | 15.0 |
| −2 2 6 | 1.6290 | 56.44 | 2 | 82.6 | 1.0 | 31.1 | 3.5 |
| 1 4 2 | 1.6162 | 56.93 | 2 | 209.5 | 6.0 | 58.0 | 11.9 |
| 0 3 7 | 1.6127 | 57.06 | 2 | 90.2 | 1.1 | 29.9 | 3.2 |
| 4 0 0 | 1.6086 | 57.22 | 2 | 315.7 | 13.5 | 89.4 | 28.1 |
| 1 −3 4 | 1.6015 | 57.50 | 2 | 80.8 | 0.9 | 27.4 | 2.6 |
| 0 4 0 | 1.5991 | 57.60 | 2 | 65.3 | 0.6 | 24.4 | 2.1 |
| 4 1 2 | 1.5979 | 57.64 | 2 | 60.3 | 0.5 | 23.1 | 1.8 |
| 3 3 3 | 1.5849 | 58.16 | 2 | 74.3 | 0.7 | 27.7 | 2.6 |
| 1 4 4 | 1.5775 | 58.46 | 2 | 89.2 | 1.0 | 31.4 | 3.3 |
| 1 2 −6 | 1.5755 | 58.54 | 2 | 117.9 | 1.8 | 37.6 | 4.8 |
| −1 4 2 | 1.5653 | 58.96 | 2 | 117.5 | 1.7 | 36.7 | 4.5 |
| 1 4 0 | 1.5641 | 59.01 | 2 | 81.3 | 0.8 | 29.1 | 2.8 |
| 2 2 8 | 1.5547 | 59.40 | 2 | 71.0 | 0.6 | 23.8 | 1.9 |
| 2 0 −7 | 1.5520 | 59.52 | 2 | 182.0 | 4.1 | 56.5 | 10.5 |
| 4 −1 1 | 1.5506 | 59.58 | 2 | 65.3 | 0.5 | 24.6 | 2.0 |
| −2 3 5 | 1.5459 | 59.78 | 2 | 180.9 | 4.0 | 55.6 | 10.2 |
| 3 −2 4 | 1.5431 | 59.89 | 2 | 86.2 | 0.9 | 32.3 | 3.4 |
| 3 3 0 | 1.5379 | 60.12 | 2 | 66.1 | 0.5 | 25.8 | 2.2 |
| 4 1 4 | 1.5360 | 60.20 | 2 | 198.4 | 4.8 | 60.3 | 11.8 |
| −1 2 8 | 1.5339 | 60.29 | 2 | 316.1 | 12.0 | 90.1 | 26.3 |
| 0 1 −8 | 1.5315 | 60.39 | 2 | 51.0 | 0.3 | 23.3 | 1.7 |
| 1 1 9 | 1.5305 | 60.44 | 2 | 62.4 | 0.5 | 26.6 | 2.3 |
| 1 −1 8 | 1.5296 | 60.48 | 2 | 100.5 | 1.2 | 37.9 | 4.6 |
| 3 0 7 | 1.5287 | 60.52 | 2 | 149.1 | 2.7 | 46.7 | 7.0 |
| 2 −2 6 | 1.5259 | 60.64 | 2 | 296.6 | 10.5 | 84.9 | 23.1 |
| 0 1 9 | 1.5212 | 60.84 | 2 | 99.4 | 1.2 | 37.6 | 4.5 |
| 3 3 5 | 1.5113 | 61.29 | 2 | 151.2 | 2.7 | 46.9 | 7.0 |
| 2 4 2 | 1.5030 | 61.66 | 2 | 304.0 | 10.6 | 88.5 | 24.6 |
| 1 0 9 | 1.4881 | 62.35 | 2 | 73.8 | 0.6 | 24.4 | 1.8 |
| −4 1 2 | 1.4842 | 62.53 | 2 | 63.6 | 0.4 | 24.9 | 1.9 |
| 0 0 9 | 1.4822 | 62.62 | 2 | 70.1 | 0.5 | 23.2 | 1.7 |
| 2 −1 8 | 1.4482 | 64.27 | 2 | 57.6 | 0.3 | 25.3 | 1.9 |
| 2 2 −6 | 1.4277 | 65.30 | 2 | 227.8 | 5.2 | 66.8 | 12.9 |
| −2 4 2 | 1.4239 | 65.50 | 2 | 229.0 | 5.3 | 68.1 | 13.3 |
| −4 2 1 | 1.4078 | 66.35 | 2 | 102.2 | 1.0 | 32.8 | 3.0 |
| 0 4 −3 | 1.4072 | 66.38 | 2 | 88.4 | 0.8 | 34.6 | 3.4 |
| 3 2 8 | 1.4050 | 66.49 | 2 | 253.4 | 6.2 | 75.5 | 16.0 |
| 4 1 −3 | 1.4032 | 66.59 | 2 | 104.3 | 1.1 | 33.7 | 3.2 |
| 1 4 7 | 1.3939 | 67.10 | 2 | 82.7 | 0.7 | 32.9 | 3.0 |
| 0 4 7 | 1.3886 | 67.39 | 2 | 75.3 | 0.5 | 30.7 | 2.6 |
| −3 2 6 | 1.3876 | 67.44 | 2 | 65.5 | 0.4 | 27.1 | 2.0 |
| 1 −1 9 | 1.3799 | 67.86 | 2 | 44.4 | 0.2 | 27.3 | 2.0 |
| 0 1 10 | 1.3689 | 68.48 | 2 | 45.6 | 0.2 | 27.8 | 2.1 |
| −4 1 4 | 1.3665 | 68.63 | 2 | 77.1 | 0.5 | 25.5 | 1.8 |

### Limits

As a test, six supercells were drawn from the harmonic phonons' own distribution of displacements, with zero-point motion. This is the rms force that the harmonic constants miss in them, as a share of the whole, at the first of 100, 300 and 600 K where it passes 40%. A large share need not shift an element's mean frequency much.

| T (K) | All atoms of S72 | Li | Fe | Br | Sn |
| --- | --- | --- | --- | --- | --- |
| 300 | 33% | 47% | 35% | 32% | 23% |
| 600 | 46% | 60% | 51% | 44% | 29% |

Texture, absorption, anomalous scattering and diffuse scattering are left out. The neutron pattern is the nuclei's alone, with no magnetic lines. In S72 46% of the rms force at 600 K isn't harmonic, so its values at that temperature and above are rough. For Li in S72 47% of the rms force isn't harmonic at 300 K, so that element's motion is rough from there. No separate long-range electric term is added to the phonons, so the splitting of longitudinal from transverse optical modes is missing at Γ and rough near it. Fluorescence from Fe would raise the background at this wavelength (copper Kα₁).

## Local structure and the atoms' vibrations of polymorph S72

The phonons here are calculated in the learned interatomic potential that was used for the structure search.

Total scattering and X-ray absorption fine structure see distances between atoms, blurred by vibration. Neighbours tend to move together, so the blur is less than their separate motions would give. For two atoms joined by the unit vector d, the mean square relative displacement is σ² = d·U₁·d + d·U₂·d − 2⟨(d·u₁)(d·u₂)⟩, where U is an atom's own mean square displacement and the last term is summed over all the phonons with their phases.

### Polymorph S72

The phonons are the learned potential's, from a supercell of 210 atoms and a mesh of 12×12×6 wave vectors. Distances are those of its static structure, with no thermal expansion.

#### Near contacts

Each row is a set of contacts that symmetry makes equal, in the first shell of its two elements. Two elements are listed if their shortest distance is within 1.25 times the larger of their nearest-neighbour distances. A shell ends at the widest gap in their distances that begins within 1.35 times the shortest. σ² is in Å². The last column is the share of the two atoms' separate motion at 300 K that their moving together removes.

| Pair | Length (Å) | In the primitive cell | σ² at 20 K | σ² at 100 K | σ² at 200 K | σ² at 300 K | σ² at 450 K | σ² at 600 K | Correlation |
| --- | --- | --- | --- | --- | --- | --- | --- | --- | --- |
| Li–Br | 2.657 | 4 | 0.0108 | 0.0125 | 0.0177 | 0.0241 | 0.0345 | 0.0452 | 53% |
| Li–Br | 2.663 | 4 | 0.0113 | 0.0131 | 0.0187 | 0.0256 | 0.0366 | 0.0480 | 52% |
| Li–Br | 2.665 | 4 | 0.0119 | 0.0140 | 0.0203 | 0.0279 | 0.0402 | 0.0528 | 50% |
| Li–Br | 2.696 | 4 | 0.0130 | 0.0156 | 0.0234 | 0.0326 | 0.0472 | 0.0622 | 45% |
| Li–Br | 2.696 | 4 | 0.0116 | 0.0139 | 0.0203 | 0.0280 | 0.0403 | 0.0529 | 46% |
| Li–Br | 2.704 | 4 | 0.0121 | 0.0146 | 0.0215 | 0.0298 | 0.0430 | 0.0565 | 46% |
| Fe–Br | 2.447 | 4 | 0.0024 | 0.0028 | 0.0040 | 0.0056 | 0.0080 | 0.0105 | 84% |
| Fe–Br | 2.561 | 4 | 0.0030 | 0.0040 | 0.0063 | 0.0090 | 0.0132 | 0.0174 | 74% |
| Fe–Br | 2.645 | 4 | 0.0035 | 0.0051 | 0.0086 | 0.0124 | 0.0183 | 0.0243 | 63% |
| Sn–Br | 2.583 | 2 | 0.0018 | 0.0021 | 0.0030 | 0.0042 | 0.0061 | 0.0080 | 86% |
| Sn–Br | 2.602 | 4 | 0.0018 | 0.0022 | 0.0032 | 0.0045 | 0.0066 | 0.0086 | 85% |

Where a shell is narrow, a measurement sees its thermal σ² and the static variance of its lengths added together. By kind, and split at any gap of over 0.2 Å, these are:

| Pair | Contacts in the primitive cell | Mean length (Å) | Static variance (Å²) | Thermal σ² at 20 K (Å²) | At 300 K | Range of lengths (Å) | Range of σ² at 300 K |
| --- | --- | --- | --- | --- | --- | --- | --- |
| Li–Br | 24 | 2.680 | 0.0004 | 0.0118 | 0.0280 | 2.657 to 2.704 | 0.0241 to 0.0326 |
| Fe–Br | 12 | 2.551 | 0.0066 | 0.0030 | 0.0090 | 2.447 to 2.645 | 0.0056 to 0.0124 |
| Sn–Br | 6 | 2.596 | 0.0001 | 0.0018 | 0.0044 | 2.583 to 2.602 | 0.0042 to 0.0045 |

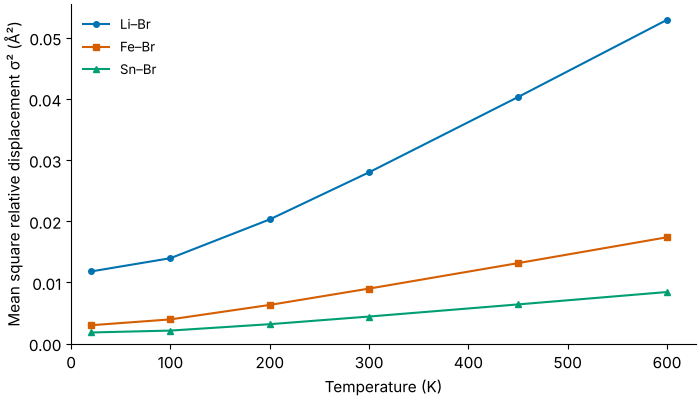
The mean σ² of each kind of near contact in S72. A stiff bond has a small value that rises slowly.

#### Pair distribution

Every pair within 13.5 Å adds a Gaussian of variance σ² at its distance. With ρᵢⱼ(r) the pairs of two elements per Å and per atom, each counted from both of its atoms, ρ the atoms per Å³ and w an element's weight, G(r) = Σ wᵢ·wⱼ·ρᵢⱼ(r)/(⟨w⟩²·r) − 4πr·ρ. Here ρ = 1/25.378. For X-rays w is taken as the atomic number, and for neutrons it is the natural element's scattering length in pymatgen's table. That length is negative for Li, whose pairs with the other elements give negative peaks. At 300 K, in 1/Å²:

| r (Å) | X-rays | neutrons |
| --- | --- | --- |
| 1.20 | −0.59 | −0.59 |
| 1.30 | −0.64 | −0.64 |
| 1.40 | −0.69 | −0.69 |
| 1.50 | −0.74 | −0.74 |
| 1.60 | −0.79 | −0.79 |
| 1.70 | −0.84 | −0.84 |
| 1.80 | −0.89 | −0.89 |
| 1.90 | −0.94 | −0.94 |
| 2.00 | −0.99 | −0.99 |
| 2.10 | −1.04 | −1.04 |
| 2.20 | −1.08 | −1.10 |
| 2.30 | −0.95 | −0.89 |
| 2.40 | −0.08 | 0.61 |
| 2.50 | 1.49 | 2.04 |
| 2.60 | 2.97 | 2.34 |
| 2.70 | 0.43 | −0.23 |
| 2.80 | −0.94 | −1.57 |
| 2.90 | −1.30 | −1.71 |
| 3.00 | −1.44 | −1.61 |
| 3.10 | −1.52 | −1.57 |
| 3.20 | −1.56 | −1.58 |
| 3.30 | −1.44 | −1.46 |
| 3.40 | −0.72 | −0.72 |
| 3.50 | 1.15 | 1.18 |
| 3.60 | 3.59 | 3.69 |
| 3.70 | 4.64 | 4.81 |
| 3.80 | 3.93 | 4.27 |
| 3.90 | 2.70 | 3.13 |
| 4.00 | 1.21 | 1.49 |
| 4.10 | −0.28 | −0.20 |
| 4.20 | −1.30 | −1.35 |
| 4.30 | −1.71 | −1.85 |
| 4.40 | −1.61 | −1.76 |
| 4.50 | −1.20 | −1.25 |
| 4.60 | −0.87 | −0.86 |
| 4.70 | −0.95 | −1.02 |
| 4.80 | −1.31 | −1.48 |
| 4.90 | −1.43 | −1.59 |
| 5.00 | −0.94 | −1.01 |
| 5.10 | −0.08 | −0.07 |
| 5.20 | 0.40 | 0.47 |
| 5.30 | 0.17 | 0.23 |
| 5.40 | −0.34 | −0.29 |
| 5.50 | −0.95 | −0.94 |
| 5.60 | −1.42 | −1.45 |
| 5.70 | −1.42 | −1.44 |
| 5.80 | −0.96 | −0.97 |
| 5.90 | −0.49 | −0.62 |
| 6.00 | −0.34 | −0.60 |
| 6.10 | −0.23 | −0.43 |
| 6.20 | 0.43 | 0.48 |
| 6.30 | 1.82 | 2.15 |
| 6.40 | 3.32 | 3.85 |
| 6.50 | 3.82 | 4.37 |
| 6.60 | 2.79 | 3.20 |
| 6.70 | 0.87 | 1.09 |
| 6.80 | −0.90 | −0.83 |
| 6.90 | −1.76 | −1.79 |
| 7.00 | −1.48 | −1.55 |
| 7.10 | −0.33 | −0.37 |
| 7.20 | 1.02 | 1.03 |
| 7.30 | 1.84 | 1.86 |
| 7.40 | 1.79 | 1.71 |
| 7.50 | 1.01 | 0.80 |
| 7.60 | −0.02 | −0.29 |
| 7.70 | −0.81 | −1.04 |
| 7.80 | −1.10 | −1.28 |
| 7.90 | −1.11 | −1.31 |
| 8.00 | −1.25 | −1.47 |

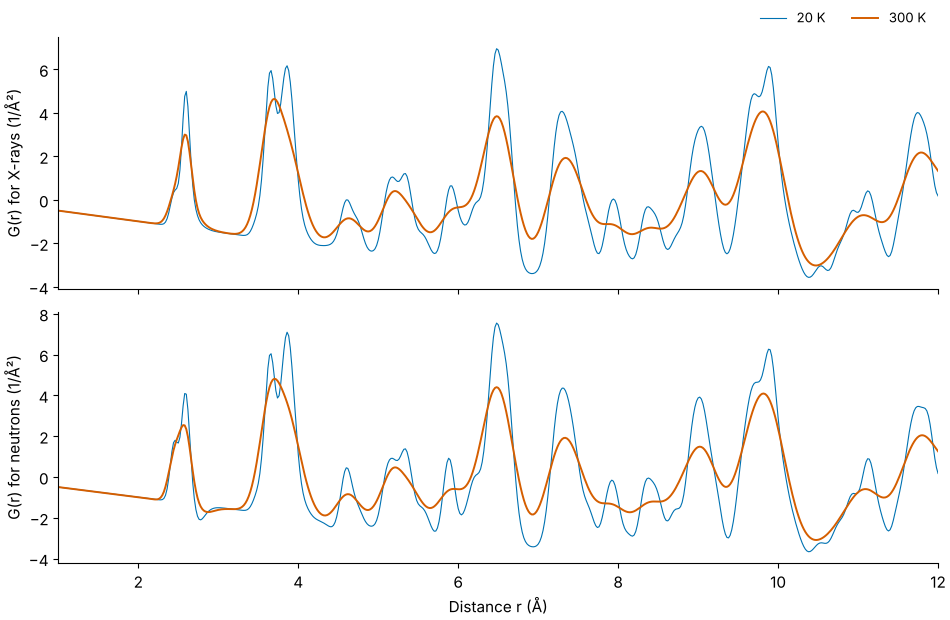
The reduced pair distribution function of S72 at 20 and 300 K, weighted for X-rays and for neutrons. The peaks' widths come from harmonic vibration alone, with no instrument's blur.

#### Kinetic energies and isotopes

An atom's kinetic energy K is half of its share of every mode's energy, and its mean force constant is its mass times its mean square angular frequency. K exceeds the classical 3kT/2 by an amount that, when hot, goes as the force constant over the mass, so among one element's sites the stiffest draws the heavy isotopes most. Modes too soft to count elsewhere are given their classical energy here. For a nominal isotope one unit heavier than the element's mean mass m, whether or not it has one, ln β = (K/kT − 3/2)/(m + 1), to first order in the mass. For the first site below at 300 K that is (43.161/25.852 − 1.5)/(6.94 + 1) = 21.35×10⁻³. Between two phases at equilibrium the difference of their 1000 ln β is the vibrational part of the fractionation, per thousand. In the heaviest elements the nucleus's size matters more.

| Element | Atoms | Nearest neighbour (Å) | K at 20 K (meV) | K at 300 K | K at 600 K | Force constant (N/m) | 1000 ln β at 300 K | At 600 K |
| --- | --- | --- | --- | --- | --- | --- | --- | --- |
| Li | 2 | 2.663 | 22.331 | 43.161 | 79.790 | 25 | 21.35 | 5.44 |
| Li | 2 | 2.657 | 23.050 | 43.431 | 79.930 | 26 | 22.67 | 5.78 |
| Fe | 2 | 2.447 | 15.842 | 41.316 | 78.844 | 115 | 1.73 | 0.44 |
| Br | 4 | 2.602 | 10.553 | 39.920 | 78.132 | 73 | 0.55 | 0.14 |
| Br | 4 | 2.447 | 9.978 | 39.832 | 78.088 | 68 | 0.50 | 0.13 |
| Br | 4 | 2.561 | 10.660 | 39.882 | 78.112 | 71 | 0.53 | 0.13 |
| Br | 2 | 2.583 | 10.628 | 39.947 | 78.145 | 75 | 0.56 | 0.14 |
| Sn | 1 | 2.583 | 14.146 | 40.956 | 78.661 | 209 | 0.70 | 0.18 |

### Limits

As a test, six supercells were drawn from the harmonic phonons' own distribution of displacements, with zero-point motion. This is the rms force that the harmonic constants miss in them, as a share of the whole, at the first of 100, 300 and 600 K where it passes 40%. A large share need not shift an element's mean frequency much.

| T (K) | All atoms of S72 | Li | Fe | Br | Sn |
| --- | --- | --- | --- | --- | --- |
| 300 | 33% | 47% | 35% | 32% | 23% |
| 600 | 46% | 60% | 51% | 44% | 29% |

The motion is harmonic, so the peaks are symmetric. These values have no error bar of their own. The potential has no spins, so magnetic order, its heat capacity and its coupling to the lattice are left out. In S72 46% of the rms force at 600 K isn't harmonic, so its values at that temperature and above are rough. For Li in S72 47% of the rms force isn't harmonic at 300 K, so that element's motion is rough from there. No separate long-range electric term is added to the phonons, so the splitting of longitudinal from transverse optical modes is missing at Γ and rough near it.

## Optical properties of Li4Fe2SnBr14 in polymorph S72

It is one ordered structure, in space group P-1.

#### Set-up

The cell has 21 atoms, and these vectors in Å, which fix the axes x, y and z and all fractional coordinates: a₁ = (6.4254, -0.0195, -0.0287); a₂ = (0.4605, 6.5035, -0.0042); a₃ = (2.0429, 3.0518, 13.1887). The ground state is that of r²SCAN+rVV10 in VASP, at 600 eV on a 4×4×2 mesh, with 156 valence electrons. A Hubbard U − J of 2.2 eV on the d shell of Fe is added, as calculated in VASP for this composition, chosen within the range tried to match HSE06's moment, and the structure is kept as it was relaxed, without a U and with the relaxation's own spins. The spins are in the lowest collinear order that was found for a cell of 21 atoms, with all parallel.

```
       N       E                     dE             d eps       ncg     rms          rms(c)
DAV:   1     0.144113194170E+04    0.14411E+04   -0.77598E+04 16230   0.415E+03
DAV:   2    -0.990418339118E+02   -0.15402E+04   -0.14569E+04 15945   0.110E+03
DAV:   3    -0.319512454494E+03   -0.22047E+03   -0.21770E+03 16785   0.233E+02
DAV:   4    -0.327936355012E+03   -0.84239E+01   -0.83852E+01 13305   0.379E+01
DAV:   5    -0.328493591866E+03   -0.55724E+00   -0.55494E+00 15960   0.172E+01
DAV:   6    -0.328509416224E+03   -0.15824E-01   -0.15772E-01 10725   0.171E+00    0.395E+01
DAV:   7    -0.275648514195E+03    0.52861E+02   -0.88680E+01 14790   0.158E+02    0.153E+01
DAV:   8    -0.275816768581E+03   -0.16825E+00   -0.84242E+00 15900   0.373E+01    0.141E+01
DAV:   9    -0.275527365526E+03    0.28940E+00   -0.93786E-01 14640   0.926E+00    0.120E+01
DAV:  10    -0.275179001193E+03    0.34836E+00   -0.31292E+00 13830   0.299E+01    0.388E+00
DAV:  11    -0.275269857810E+03   -0.90857E-01   -0.43951E-01 13425   0.496E+00    0.217E+00
DAV:  12    -0.275267757397E+03    0.21004E-02   -0.28605E-02 15645   0.213E+00    0.169E+00
DAV:  13    -0.275255169173E+03    0.12588E-01   -0.63279E-02 13605   0.377E+00    0.590E-01
DAV:  14    -0.275258545811E+03   -0.33766E-02   -0.21253E-02 14475   0.222E+00    0.288E-01
DAV:  15    -0.275258328306E+03    0.21751E-03   -0.25210E-03 15060   0.760E-01    0.169E-01
DAV:  16    -0.275258444920E+03   -0.11661E-03   -0.85154E-04 15660   0.607E-01    0.116E-01
DAV:  17    -0.275258518706E+03   -0.73786E-04   -0.20173E-04 14190   0.143E-01    0.505E-02
DAV:  18    -0.275258541386E+03   -0.22679E-04   -0.79272E-05 13830   0.105E-01    0.279E-02
DAV:  19    -0.275258560082E+03   -0.18696E-04   -0.95006E-06  7230   0.466E-02    0.134E-02
DAV:  20    -0.275258554428E+03    0.56533E-05   -0.23232E-05  9480   0.424E-02
   1 F= -.27525855E+03 E0= -.27525855E+03  d E =-.115248E-12  mag=    10.0000
```

Its density was then held while many empty bands were found on other meshes. ε₂ is the sum of the squared dipoles of all the vertical transitions at each energy, integrated by tetrahedra, and ε₁ follows from it by the Kramers–Kronig relation. This treats electrons and holes as independent, so it has no excitons, no local fields and no transitions that need a phonon. These are the optical run's main settings.

```
ENCUT = 600
NBANDS = 246
ISMEAR = -5
SIGMA = 0.03
ISPIN = 2
LDAU = True
LDAUL = -1 2 -1 -1
LDAUU = 0.0 2.2 0.0 0.0
METAGGA = R2SCAN
LUSE_VDW = True
BPARAM = 11.95
CPARAM = 0.0093
ICHARG = 11
LOPTICS = True
OMEGAMAX = 120
NEDOS = 12001
CSHIFT = 1e-06
```

#### Convergence

On the 3×3×2 mesh VASP's real part begins with the static tensor:

```
  frequency dependent      REAL DIELECTRIC FUNCTION (independent particle, no local field effects) density-density
     E(ev)        X           Y           Z          XY          YZ          ZX
    0.000000    4.377204    4.700656    4.559115    0.109843   -0.039042    0.024895
```

On the 5×5×2 mesh VASP's real part begins with the static tensor:

```
  frequency dependent      REAL DIELECTRIC FUNCTION (independent particle, no local field effects) density-density
     E(ev)        X           Y           Z          XY          YZ          ZX
    0.000000    4.373092    4.669272    4.566164    0.106909   -0.039507    0.025300
```

| Mesh | Distinct points | Bands | Complete to (eV) | Least direct gap (eV) | ε₁(0) along x | Along y | Along z | Mean |
| --- | --- | --- | --- | --- | --- | --- | --- | --- |
| 3×3×2 | 10 | 270 | 27.45 | 1.887 | 4.377 | 4.701 | 4.559 | 4.546 |
| 5×5×2 | 26 | 300 | 30.33 | 1.887 | 4.373 | 4.669 | 4.566 | 4.536 |

A run is complete up to its top band's lowest level, measured from the valence top. VASP rounds the number of bands up to suit its processors, so two meshes can have unlike numbers. The finer mesh is the one used from here on. As a check, the static limit was also summed directly from the dipoles at the mesh's points, as ε = 1 + (8π e²/V) Σ w r²/ΔE, where r² is the squared dipole as a mean over x, y and z, with e² = 14.400 eV Å, V = 551.67 Å³ and w each point's weight with its spins. That gives 4.536, against 4.536 from VASP. Up to 25 eV, where both runs are complete, this sum is 4.523 on the coarser mesh and 4.505 on the finer. The table shows how this sum and the oscillator strengths build up with the transitions' energy.

| Up to (eV) | ε₁(0) so far | Electrons' worth of strength |
| --- | --- | --- |
| 2 | 1.026 | 0.04 |
| 3 | 1.611 | 1.53 |
| 4 | 1.997 | 3.36 |
| 5 | 2.138 | 4.50 |
| 6 | 2.306 | 6.61 |
| 7 | 2.523 | 10.34 |
| 8 | 2.860 | 17.94 |
| 9 | 3.173 | 26.99 |
| 10 | 3.542 | 40.38 |
| 12 | 4.058 | 64.69 |
| 14 | 4.268 | 78.61 |
| 16 | 4.367 | 87.35 |
| 18 | 4.425 | 93.97 |
| 20 | 4.461 | 99.22 |
| 22 | 4.485 | 103.41 |
| 24 | 4.500 | 106.54 |
| 26 | 4.509 | 108.88 |
| 28 | 4.517 | 111.05 |
| 30 | 4.522 | 112.71 |
| all | 4.536 | 125.43 |

A complete set of bands would give about the cell's 156 electrons, so 31 are missing, all in transitions above 30.33 eV. One electron's strength at the energy ΔE adds (4π e² ħ²/mV)/ΔE² = 2.50 eV²/ΔE² to the static permittivity. So the permittivity here is too low, by at most 31 × 2.50/30.33² = 0.08, and by less as far as those transitions lie higher.

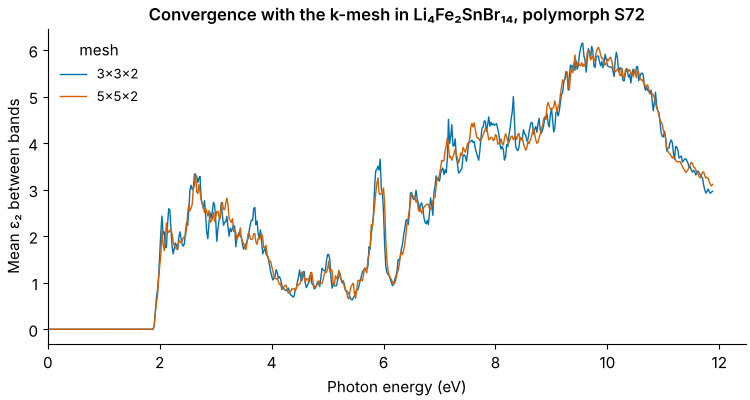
The mean ε₂ of transitions between bands on each k-mesh, as calculated, with no shift and no further smoothing.

#### The gap

The band edges were sought on the finer mesh and in a further run at the held density, at Γ and at the points where the band edges lay without a U. These are VASP's levels in eV round the gap, where the edges and the least direct gap lie.

```
 spin component 1
 k-point     1 :       0.0000    0.0000    0.0000
  band No.  band energies     occupation
     82      -0.2224      1.00000
     83      -0.0774      1.00000
     84       2.2918      0.00000
     85       5.5138      0.00000
 spin component 2
 k-point    23 :       0.2000    0.4000    0.5000
  band No.  band energies     occupation
     72      -0.2761      1.00000
     73      -0.2444      1.00000
     74       1.7226      0.00000
     75       1.8152      0.00000
 spin component 2
 k-point     1 :       0.0000    0.0000    0.0000
  band No.  band energies     occupation
     72      -0.1581      1.00000
     73      -0.1286      1.00000
     74       1.7580      0.00000
     75       1.7854      0.00000
```

So r²SCAN+rVV10+U has the valence top at Γ, spin 1 and the conduction bottom at (0.2, 0.4, 0.5), spin 2, and its gap is 1.7226 − (-0.0774) = 1.800 eV. The least direct gap is 1.887 eV, at Γ, spin 2.

A semilocal functional tends to make gaps too narrow, so the levels were calculated again in the hybrid HSE06, with no U. A gap needs fewer k-points than a spectrum does. It was run at 500 eV on a 2×2×1 mesh, with the points where the band edges lay without a U added at no weight where the mesh lacks them. r²SCAN+U was run first with the same settings and no rVV10, to give the starting orbitals and a gap to compare with.

```
 spin component 1
 k-point     1 :       0.0000    0.0000    0.0000
  band No.  band energies     occupation
     82      -0.2192      1.00000
     83      -0.0727      1.00000
     84       2.3090      0.00000
     85       5.5783      0.00000
 k-point     2 :       0.5000    0.0000    0.0000
  band No.  band energies     occupation
     82      -0.2579      1.00000
     83      -0.1847      1.00000
     84       2.6146      0.00000
     85       5.7629      0.00000
 k-point     3 :       0.0000    0.5000    0.0000
  band No.  band energies     occupation
     82      -0.2327      1.00000
     83      -0.1665      1.00000
     84       2.4865      0.00000
     85       5.8048      0.00000
 k-point     4 :       0.5000    0.5000    0.0000
  band No.  band energies     occupation
     82      -0.3524      1.00000
     83      -0.2718      1.00000
     84       2.3478      0.00000
     85       5.6626      0.00000
 spin component 2
 k-point     1 :       0.0000    0.0000    0.0000
  band No.  band energies     occupation
     72      -0.1528      1.00000
     73      -0.1231      1.00000
     74       1.7767      0.00000
     75       1.7937      0.00000
 k-point     2 :       0.5000    0.0000    0.0000
  band No.  band energies     occupation
     72      -0.2975      1.00000
     73      -0.2292      1.00000
     74       1.7892      0.00000
     75       1.7947      0.00000
 k-point     3 :       0.0000    0.5000    0.0000
  band No.  band energies     occupation
     72      -0.2244      1.00000
     73      -0.2086      1.00000
     74       1.7535      0.00000
     75       1.7755      0.00000
 k-point     4 :       0.5000    0.5000    0.0000
  band No.  band energies     occupation
     72      -0.3719      1.00000
     73      -0.2949      1.00000
     74       1.7817      0.00000
     75       1.7826      0.00000
```

Its gap is 1.7535 − (-0.0727) = 1.826 eV, and its least direct gap among these few points 1.900 eV. The hybrid then took these settings and cycles.

```
ENCUT = 500
NBANDS = 90
ISPIN = 2
GGA = PE
LHFCALC = True
HFSCREEN = 0.20787
PRECFOCK = Fast
```

```
       N       E                     dE             d eps       ncg     rms          rms(c)
DAV:   1    -0.985075593981E+02   -0.98508E+02   -0.26195E+00  2100   0.164E+01    0.146E+00
DAV:   2    -0.985254398992E+02   -0.17881E-01   -0.18317E-01  2730   0.515E+00    0.108E+00
DAV:   3    -0.985227710034E+02    0.26689E-02   -0.10616E-02  2595   0.185E+00    0.761E-01
DAV:   4    -0.985207520177E+02    0.20190E-02   -0.38806E-03  2040   0.512E-01    0.537E-01
DAV:   5    -0.985202143480E+02    0.53767E-03   -0.27365E-03  1860   0.536E-01    0.383E-01
DAV:   6    -0.985202922694E+02   -0.77921E-04   -0.83254E-04  1215   0.246E-01    0.284E-01
DAV:   7    -0.985203192690E+02   -0.27000E-04   -0.26590E-04  1050   0.416E-01
   1 F= -.98520319E+02 E0= -.98520319E+02  d E =-.592550E-21  mag=    10.0000
```

These are its levels at every point that was run.

```
 spin component 1
 k-point     1 :       0.0000    0.0000    0.0000
  band No.  band energies     occupation
     82      -0.6819      1.00000
     83      -0.5329      1.00000
     84       2.5438      0.00000
     85       5.7283      0.00000
 k-point     2 :       0.5000    0.0000    0.0000
  band No.  band energies     occupation
     82      -0.7155      1.00000
     83      -0.6394      1.00000
     84       2.8796      0.00000
     85       6.0167      0.00000
 k-point     3 :       0.0000    0.5000    0.0000
  band No.  band energies     occupation
     82      -0.6935      1.00000
     83      -0.6302      1.00000
     84       2.7432      0.00000
     85       6.0773      0.00000
 k-point     4 :       0.5000    0.5000    0.0000
  band No.  band energies     occupation
     82      -0.8195      1.00000
     83      -0.7274      1.00000
     84       2.5923      0.00000
     85       5.9044      0.00000
 spin component 2
 k-point     1 :       0.0000    0.0000    0.0000
  band No.  band energies     occupation
     72      -0.5534      1.00000
     73      -0.5328      1.00000
     74       2.0126      0.00000
     75       2.0417      0.00000
 k-point     2 :       0.5000    0.0000    0.0000
  band No.  band energies     occupation
     72      -0.7320      1.00000
     73      -0.6237      1.00000
     74       2.0308      0.00000
     75       2.0484      0.00000
 k-point     3 :       0.0000    0.5000    0.0000
  band No.  band energies     occupation
     72      -0.6597      1.00000
     73      -0.6246      1.00000
     74       1.9902      0.00000
     75       2.0151      0.00000
 k-point     4 :       0.5000    0.5000    0.0000
  band No.  band energies     occupation
     72      -0.7981      1.00000
     73      -0.7379      1.00000
     74       2.0285      0.00000
     75       2.0316      0.00000
```

The valence top lies at Γ in spin 2 and the conduction bottom at (0, 0.5, 0) in spin 2, so the gap is 1.9902 − (-0.5328) = 2.523 eV. Among these points the least direct gap is 2.545 eV, at Γ. At the same settings the hybrid thus changes the gap by +0.697 eV. Those settings, with no rVV10, a lower cutoff and fewer points, take the gap from r²SCAN+rVV10+U's 1.800 to 1.826 eV, which no error bar here covers. Against the gap of the spectrum's own bands, HSE06's lies 2.5230 − 1.8000 = 0.7230 eV higher. Moving all their empty levels up by that puts their least direct gap at 1.887 + 0.723 = 2.61 eV.

These are the gaps within each spin, from the levels of those two runs.

| Spin | r²SCAN+U (eV) | HSE06 (eV) | Change |
| --- | --- | --- | --- |
| 1 | 2.382 | 3.077 | +0.695 |
| 2 | 1.876 | 2.523 | +0.647 |

For an error bar both were run again on a 1×1×1 mesh. First r²SCAN+U, then HSE06:

```
 spin component 1
 k-point     1 :       0.0000    0.0000    0.0000
  band No.  band energies     occupation
     82      -0.2321      1.00000
     83      -0.0907      1.00000
     84       2.2975      0.00000
     85       5.5737      0.00000
 spin component 2
 k-point     1 :       0.0000    0.0000    0.0000
  band No.  band energies     occupation
     72      -0.1567      1.00000
     73      -0.1414      1.00000
     74       1.7627      0.00000
     75       1.7893      0.00000
```

```
 spin component 2
 k-point     1 :       0.0000    0.0000    0.0000
  band No.  band energies     occupation
     72      -0.6175      1.00000
     73      -0.5890      1.00000
     74       2.0595      0.00000
     75       2.0657      0.00000
```

Here the gaps are 1.7627 − (-0.0907) = 1.853 eV and 2.0595 − (-0.5890) = 2.648 eV, so the hybrid's change is +0.795 eV. HSE06's gaps on the two meshes differ by |2.5230 − 2.6485| = 0.1255 eV.

Heavy atoms' orbitals make up part of the band edges, so r²SCAN+U was also run with spinors and spin–orbit coupling, self-consistently on a 2×2×1 mesh with the points where the band edges lay without a U added, and with the spins along z. Without the coupling it gave edges that are already printed above. These are the edges with it, where each level holds one electron.

```
 k-point     1 :       0.0000    0.0000    0.0000
  band No.  band energies     occupation
    153      -0.0656      1.00000
    154      -0.0581      1.00000
    155      -0.0088      1.00000
    156      -0.0059      1.00000
    157       1.7779      0.00000
    158       1.7893      0.00000
    159       1.8505      0.00000
    160       1.9225      0.00000
 k-point     3 :       0.0000    0.5000    0.0000
  band No.  band energies     occupation
    153      -0.1722      1.00000
    154      -0.1470      1.00000
    155      -0.1413      1.00000
    156      -0.0966      1.00000
    157       1.7581      0.00000
    158       1.7809      0.00000
    159       1.9164      0.00000
    160       1.9182      0.00000
```

The gap goes from 1.7535 − (-0.0727) = 1.826 eV to 1.7581 − (-0.0059) = 1.764 eV, a change of -0.062 eV. Added to HSE06's gap, that gives 2.46 eV. The spectrum below leaves the coupling out.

#### Which transitions are allowed

A transition's oscillator strength along an axis is f = ΔE |r|² / (ħ²/2m), with r the dipole between its two states, read from VASP's file WAVEDER. It is added up over degenerate levels, for one spin. ħ²/2m is 3.810 eV Å². Here and below, physical constants are CODATA's. V1 is the highest filled band and C1 the lowest empty one. Here a transition counts as allowed if f reaches 0.05 along some axis, as forbidden if it stays under 0.001, and as weak in between. These are the lowest at the points of the further run, among those from at most the 11 highest filled bands to at most the 7 lowest empty ones, with r²SCAN+rVV10+U's own energies.

At Γ:

| ΔE (eV) | Spin | From | To | r² along x, y, z (Å²) | f along x | f along y | f along z | Kind |
| --- | --- | --- | --- | --- | --- | --- | --- | --- |
| 1.887 | 2 | V1 (Br p 98%) | C1 (Fe d 93%) | 0.0000, 0.0000, 0.0000 | 0.0000 | 0.0000 | 0.0000 | forbidden |
| 1.914 | 2 | V1 (Br p 98%) | C2 (Fe d 90%) | 0.2892, 0.0378, 0.0122 | 0.1453 | 0.0190 | 0.0062 | allowed |
| 1.916 | 2 | V2 (Br p 98%) | C1 (Fe d 93%) | 0.0881, 0.2618, 0.0030 | 0.0443 | 0.1317 | 0.0015 | allowed |
| 1.944 | 2 | V2 (Br p 98%) | C2 (Fe d 90%) | 0.0000, 0.0000, 0.0000 | 0.0000 | 0.0000 | 0.0000 | forbidden |
| 1.961 | 2 | V3 (Br p 96%) | C1 (Fe d 93%) | 0.1210, 0.0567, 0.0005 | 0.0623 | 0.0292 | 0.0003 | allowed |
| 1.967 | 2 | V1 (Br p 98%) | C3 (Fe d 89%) | 0.0002, 0.0031, 0.1343 | 0.0001 | 0.0016 | 0.0693 | allowed |
| 1.988 | 2 | V3 (Br p 96%) | C2 (Fe d 90%) | 0.0000, 0.0000, 0.0000 | 0.0000 | 0.0000 | 0.0000 | forbidden |
| 1.997 | 2 | V2 (Br p 98%) | C3 (Fe d 89%) | 0.0000, 0.0000, 0.0000 | 0.0000 | 0.0000 | 0.0000 | forbidden |
| 2.037 | 2 | V1 (Br p 98%) | C4 (Fe d 85% and Br p 13%) | 0.0000, 0.0000, 0.0000 | 0.0000 | 0.0000 | 0.0000 | forbidden |
| 2.041 | 2 | V3 (Br p 96%) | C3 (Fe d 89%) | 0.0000, 0.0000, 0.0000 | 0.0000 | 0.0000 | 0.0000 | forbidden |
| 2.055 | 2 | V4 (Br p 95%) | C1 (Fe d 93%) | 0.0005, 0.0144, 0.1652 | 0.0003 | 0.0078 | 0.0891 | allowed |
| 2.065 | 2 | V5 (Br p 97%) | C1 (Fe d 93%) | 0.0032, 0.5143, 0.0002 | 0.0018 | 0.2787 | 0.0001 | allowed |

The lowest transition, at Γ, goes from Br p 98% to Fe d 93%. It is forbidden. The lowest allowed one at the points listed lies 0.027 eV higher, at Γ.

#### The spectrum

These are rows of VASP's imaginary part, every 0.1 eV and then every 0.5, on the 5×5×2 mesh, from just under the gap, before any shift.

```
  frequency dependent IMAGINARY DIELECTRIC FUNCTION (independent particle, no local field effects) density-density
     E(ev)      X         Y         Z        XY        YZ        ZX
    1.600000    0.000000    0.000000    0.000000    0.000000    0.000000    0.000000
    1.700000    0.000000    0.000000    0.000000    0.000000    0.000000    0.000000
    1.800000    0.000000    0.000000    0.000000    0.000000    0.000000    0.000000
    1.900000    0.093640    0.064604    0.017728   -0.022310    0.001899    0.030582
    2.000000    0.959511    1.998304    1.457829    0.060192   -0.216404    0.034525
    2.100000    1.783436    2.001700    1.990012    0.379509   -0.008887   -0.006717
    2.200000    2.271191    2.013373    2.205568    0.747638   -0.158677    0.111036
    2.300000    1.613583    1.662143    1.894717    0.441724    0.050832    0.127758
    2.400000    1.397387    2.009445    2.295831    0.425766    0.083191    0.252496
    2.500000    2.602571    2.534644    2.463506    0.575871   -0.401546   -0.255370
    2.600000    2.598814    3.501827    2.930868    0.677823   -0.568342   -0.305285
    2.700000    2.473408    3.577920    3.389101    0.534502   -0.198639    0.108192
    2.800000    1.784586    2.972705    2.742785    0.506185    0.054183    0.064066
    2.900000    1.519445    2.629355    2.547240    0.250724   -0.035330    0.134394
    3.000000    1.596976    3.105235    2.524048    0.205601   -0.090870    0.118645
    3.100000    1.691504    3.536468    2.832932    0.170942    0.115508    0.066155
    3.200000    2.155381    4.019342    2.368411    0.225014   -0.239859   -0.140850
    3.300000    2.299666    2.369742    2.991498   -0.165579   -0.047910    0.365693
    3.400000    1.695926    2.140656    2.168757   -0.089856   -0.066271    0.010936
    3.500000    1.520982    1.843027    2.086540   -0.374315    0.008705   -0.030381
    3.600000    1.977682    2.159987    2.086704   -0.023523   -0.095025    0.005460
    3.700000    1.919295    2.054401    2.208830    0.090619    0.072354    0.314844
    3.800000    1.734147    2.118233    2.130290    0.276708    0.097916    0.161003
    3.900000    1.526172    2.176124    1.591370    0.202152    0.104365    0.019024
    4.000000    1.176078    1.377878    1.420280    0.015570    0.051107    0.129789
    4.100000    1.090052    1.242213    0.952295   -0.256654   -0.024359   -0.056101
    4.200000    0.830009    0.942796    0.839862   -0.173305    0.032427   -0.079841
    4.300000    0.904136    0.684465    0.696995   -0.162359   -0.000780   -0.095535
    4.400000    1.175534    0.720013    0.736509   -0.219465    0.002461   -0.128915
    4.500000    1.282993    0.660569    1.002055   -0.161132   -0.010132   -0.023146
    4.600000    1.298963    0.602545    1.080921    0.018105   -0.045802   -0.018226
    4.700000    1.421845    0.962264    1.366891    0.121484   -0.112651    0.081923
    4.800000    0.847795    0.964688    0.949983    0.105183   -0.050686    0.091243
    4.900000    0.947364    0.958088    1.016306    0.053131    0.014183   -0.067651
    5.000000    1.706601    1.051965    1.122825    0.142081    0.042307    0.037643
    5.100000    1.107329    0.737031    1.052655   -0.011993   -0.013103   -0.025782
    5.200000    1.356382    1.547588    0.965386   -0.178042   -0.024512   -0.073621
    5.300000    1.062726    0.937291    0.743362    0.151941    0.070891    0.103437
    5.400000    0.858114    1.246141    0.463230   -0.186096    0.082229    0.001085
    5.500000    0.769349    0.770016    0.389798   -0.146449    0.009316   -0.075041
    5.600000    0.950435    1.607325    0.666932   -0.484978    0.104912   -0.204426
    5.700000    0.957382    1.632913    1.023208   -0.240597   -0.074622   -0.202656
    5.800000    2.154278    2.388844    2.051085   -0.573629    0.020090    0.161075
    5.900000    3.408398    1.830376    4.699697    0.378745    0.054345    0.538721
    6.000000    3.523987    1.899530    3.608507    0.978813    0.111144    0.625217
    6.100000    1.062260    1.494773    0.877514   -0.150919   -0.008895   -0.013104
    6.200000    0.775251    1.075134    1.086227   -0.070271   -0.033264   -0.052142
    6.300000    1.356690    1.965844    1.479761   -0.175471   -0.122848    0.088931
    6.400000    1.724106    2.418133    1.889603    0.313316   -0.156055    0.076013
    6.500000    2.746827    2.905515    3.144962    0.216963    0.022051    0.201282
    6.600000    2.544602    2.894763    3.259650    0.235527    0.049037   -0.138007
    6.700000    2.246038    2.874679    2.550077    0.198825   -0.007675   -0.140041
    6.800000    2.449638    2.875503    2.807690   -0.004343   -0.129467   -0.291459
    6.900000    2.433127    2.891576    3.236317   -0.251408   -0.221814   -0.061374
    7.000000    3.192706    3.268385    3.508742   -0.248042    0.031142   -0.238791
    7.100000    3.103621    4.374223    4.230097    0.183108   -0.258457   -0.070967
    7.200000    3.056517    3.965813    4.283405    0.229837   -0.135931   -0.019878
    7.300000    2.975796    3.976081    4.234337   -0.082580    0.062672    0.212203
    7.400000    3.261979    3.677712    4.252588    0.098229    0.000969    0.498046
    7.500000    3.588933    4.327561    4.144942    0.158582   -0.176203    0.177175
    7.600000    3.659837    4.824947    4.438264    0.145896    0.281274    0.402442
    7.700000    3.512071    4.359705    4.459754    0.109839    0.126889    0.184612
    7.800000    4.007467    4.412628    4.240625    0.176699   -0.134361   -0.170189
    7.900000    4.371849    4.097499    3.852169   -0.241198    0.021588   -0.143861
    8.000000    4.339875    4.115386    4.095835   -0.131662    0.187251   -0.105866
    8.100000    4.214399    3.950172    4.161030   -0.058455    0.110062    0.049774
    8.200000    4.472528    4.003519    3.892366   -0.196152    0.208314    0.349631
    8.300000    4.796802    3.622899    4.010104   -0.269023    0.145869    0.081964
    8.400000    4.566479    3.884203    4.114912   -0.125291    0.073217   -0.078361
    8.500000    4.577985    3.650943    3.777069   -0.114864    0.125959    0.015179
    8.600000    4.278116    3.837244    3.713464   -0.252995    0.180696    0.184798
    8.700000    4.587033    3.817115    4.168269    0.018111    0.150603    0.178697
    8.800000    4.770760    3.779011    3.944987   -0.001952    0.100246    0.318559
    8.900000    5.070829    4.102113    4.289896   -0.151117   -0.142849    0.357009
    9.000000    5.145143    4.382698    4.558928   -0.024381   -0.168817   -0.072817
    9.100000    4.615794    4.683223    4.590759    0.053636   -0.007443    0.016801
    9.200000    5.314862    5.630771    5.429375   -0.080289    0.004415    0.149203
    9.300000    4.880047    5.307229    5.610066    0.161173    0.199224    0.280861
    9.400000    4.961875    5.555543    6.385901   -0.077242   -0.236907    0.234293
    9.500000    5.180229    5.911518    5.986235    0.104147   -0.284588    0.194770
    9.600000    5.241829    5.814022    5.839427    0.120498    0.072344    0.191170
    9.700000    5.435443    5.999686    5.855344    0.179338   -0.116200   -0.391738
    9.800000    5.696138    5.914007    6.286274   -0.170008   -0.091507   -0.278868
    9.900000    5.467880    6.014397    5.956054   -0.050975   -0.105255   -0.039044
   10.000000    5.680369    5.958451    5.838057    0.004740    0.240456   -0.331280
   10.100000    5.657743    5.591934    5.447311    0.177554    0.260975   -0.256877
   10.200000    5.723960    5.446388    5.566309   -0.206636   -0.030668   -0.360576
   10.300000    5.570922    5.424283    5.175141   -0.261517   -0.023049   -0.337005
   10.400000    6.018984    5.901594    4.864832   -0.163174    0.062772   -0.171526
   10.500000    5.778750    5.455212    5.216093   -0.035329   -0.198161   -0.251088
   10.600000    5.627888    5.504733    4.838013    0.070733   -0.028347    0.036866
   10.700000    5.560233    5.267898    4.861817   -0.081298    0.025717   -0.008473
   10.800000    5.351755    4.888360    5.068314   -0.060499    0.066389    0.043436
   10.900000    5.066379    4.558275    4.467752   -0.070568    0.077733   -0.001772
   11.000000    4.654621    4.077731    4.025142    0.069772   -0.073103    0.092621
   11.100000    4.029312    3.755813    3.541434    0.038647   -0.141034    0.031008
   11.200000    3.937877    3.629693    3.513605    0.005756   -0.053174    0.061845
   11.300000    3.777329    3.594166    3.465979    0.019002   -0.067004   -0.110599
   11.400000    3.441943    3.379162    3.221726   -0.105844    0.008618   -0.054985
   11.500000    3.721144    3.553188    3.490207   -0.125608   -0.083787   -0.149322
   11.600000    3.443829    3.410719    3.213949   -0.160119   -0.149920   -0.100158
   11.700000    3.321642    3.524329    3.208509    0.027201   -0.107350   -0.112973
   11.800000    3.094195    3.538869    3.114023    0.089730   -0.071182   -0.037428
   12.000000    2.926579    2.910223    3.137891   -0.020502    0.047445   -0.026385
   12.500000    2.528942    2.544607    2.682329   -0.046848    0.004823   -0.039006
   13.000000    1.913313    1.940459    2.157817    0.020333    0.067862    0.003476
   13.500000    1.722415    1.653270    1.773243    0.055333    0.060617    0.052162
   14.000000    1.589340    1.426877    1.434592   -0.007662    0.034364   -0.010951
   14.500000    1.380773    1.390955    1.402549    0.010279    0.004693    0.061809
   15.000000    1.030469    1.072060    1.081445   -0.006706   -0.006036    0.043544
   15.500000    1.044977    1.010377    0.998622    0.004939    0.005659    0.019266
   16.000000    0.986693    0.972933    0.904609    0.007381   -0.013428   -0.026939
   16.500000    0.902358    0.822862    0.858140   -0.022736   -0.020475   -0.030943
   17.000000    0.742586    0.706829    0.695647   -0.036031    0.021385   -0.045033
   17.500000    0.721197    0.678290    0.654500    0.012687    0.015349   -0.012763
   18.000000    0.683188    0.612685    0.624338    0.003143    0.014450   -0.007092
   18.500000    0.584106    0.551848    0.572615   -0.007139    0.008161   -0.011004
   19.000000    0.568733    0.510991    0.531702   -0.008887    0.000216   -0.003259
   19.500000    0.488400    0.510325    0.563943   -0.013885   -0.012647    0.005936
   20.000000    0.469535    0.487121    0.479932    0.008969   -0.012171    0.000248
   20.500000    0.439816    0.420546    0.422979   -0.004956    0.003094    0.005192
   21.000000    0.403753    0.374179    0.371488    0.012256   -0.000939    0.010746
   21.500000    0.359777    0.349586    0.370861   -0.003899    0.005584   -0.001641
   22.000000    0.338477    0.307726    0.328526    0.006556    0.007087    0.006334
   22.500000    0.294181    0.284024    0.292895    0.003729   -0.006967    0.011355
   23.000000    0.256170    0.274774    0.263470   -0.000034   -0.013673    0.012541
   23.500000    0.254436    0.238091    0.234811   -0.000168   -0.002791    0.004160
   24.000000    0.212164    0.223414    0.203003   -0.001274    0.001097   -0.008068
```

Every transition under 30 eV was moved up by the 0.723 eV that brings the gap to HSE06's, with its dipole kept, and ε₁ was found again. That takes the mean static permittivity from 4.54 to 4.14, with principal values from 3.98 to 4.27.

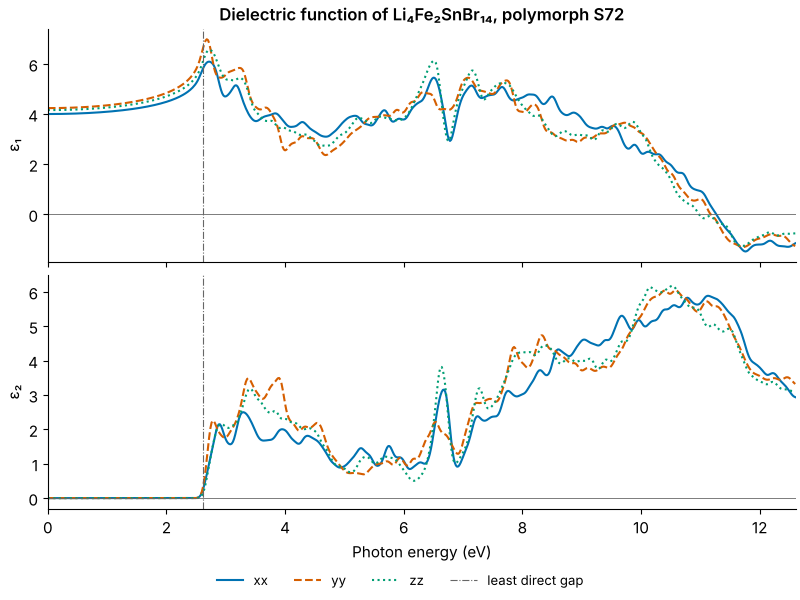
The real (top) and imaginary (bottom) diagonal parts of the dielectric tensor from independent transitions in r²SCAN+rVV10+U, moved up by 0.72 eV to HSE06's gap, smoothed by 0.05 eV.

The table gives the tensor that results, in the axes above, each value as a mean over 0.02 eV. The complex index is n + ik = √ε, the absorption coefficient is α = 4πk/λ, and the reflectance face on is |(√ε − 1)/(√ε + 1)|². In the table n, k and α are those of the mean of the tensor's diagonal, and R is the mean over its three principal polarisations.

| Energy (eV) | ε₁ xx | ε₁ yy | ε₁ zz | ε₁ xy | ε₁ xz | ε₁ yz | ε₂ xx | ε₂ yy | ε₂ zz | ε₂ xy | ε₂ xz | ε₂ yz | n | k | α (1/µm) | R (%) |
| --- | --- | --- | --- | --- | --- | --- | --- | --- | --- | --- | --- | --- | --- | --- | --- | --- |
| 0.0 | 4.00 | 4.24 | 4.16 | 0.08 | 0.02 | -0.03 | 0.00 | 0.00 | 0.00 | 0.00 | 0.00 | 0.00 | 2.034 | 0.000 | 0.00 | 11.6 |
| 0.5 | 4.03 | 4.27 | 4.19 | 0.08 | 0.02 | -0.03 | 0.00 | 0.00 | 0.00 | 0.00 | 0.00 | 0.00 | 2.039 | 0.000 | 0.00 | 11.7 |
| 1.0 | 4.10 | 4.35 | 4.26 | 0.09 | 0.02 | -0.03 | 0.00 | 0.00 | 0.00 | 0.00 | 0.00 | 0.00 | 2.058 | 0.000 | 0.00 | 12.0 |
| 1.5 | 4.23 | 4.52 | 4.42 | 0.11 | 0.02 | -0.04 | 0.00 | 0.00 | 0.00 | 0.00 | 0.00 | 0.00 | 2.095 | 0.000 | 0.00 | 12.5 |
| 1.7 | 4.31 | 4.62 | 4.51 | 0.12 | 0.03 | -0.04 | 0.00 | 0.00 | 0.00 | 0.00 | 0.00 | 0.00 | 2.117 | 0.000 | 0.00 | 12.8 |
| 1.8 | 4.36 | 4.68 | 4.57 | 0.12 | 0.03 | -0.04 | 0.00 | 0.00 | 0.00 | 0.00 | 0.00 | 0.00 | 2.130 | 0.000 | 0.00 | 13.0 |
| 1.9 | 4.42 | 4.76 | 4.63 | 0.13 | 0.03 | -0.05 | 0.00 | 0.00 | 0.00 | 0.00 | 0.00 | 0.00 | 2.146 | 0.000 | 0.00 | 13.3 |
| 2.0 | 4.49 | 4.84 | 4.71 | 0.14 | 0.03 | -0.05 | 0.00 | 0.00 | 0.00 | 0.00 | 0.00 | 0.00 | 2.164 | 0.000 | 0.00 | 13.5 |
| 2.1 | 4.57 | 4.95 | 4.80 | 0.15 | 0.03 | -0.05 | 0.00 | 0.00 | 0.00 | 0.00 | 0.00 | 0.00 | 2.185 | 0.000 | 0.00 | 13.8 |
| 2.2 | 4.67 | 5.07 | 4.91 | 0.17 | 0.04 | -0.06 | 0.00 | 0.00 | 0.00 | 0.00 | 0.00 | 0.00 | 2.210 | 0.000 | 0.00 | 14.2 |
| 2.3 | 4.79 | 5.23 | 5.05 | 0.19 | 0.04 | -0.06 | 0.00 | 0.00 | 0.00 | 0.00 | 0.00 | 0.00 | 2.241 | 0.000 | 0.00 | 14.6 |
| 2.4 | 4.96 | 5.44 | 5.22 | 0.22 | 0.04 | -0.07 | 0.00 | 0.00 | 0.00 | 0.00 | 0.00 | 0.00 | 2.282 | 0.000 | 0.00 | 15.2 |
| 2.5 | 5.20 | 5.75 | 5.48 | 0.25 | 0.06 | -0.08 | 0.00 | 0.00 | 0.00 | 0.00 | 0.00 | 0.00 | 2.340 | 0.000 | 0.00 | 16.1 |
| 2.6 | 5.72 | 6.41 | 5.93 | 0.30 | 0.10 | -0.11 | 0.00 | 0.00 | 0.00 | 0.00 | 0.00 | 0.00 | 2.454 | 0.000 | 0.00 | 17.7 |
| 2.7 | 6.13 | 7.29 | 6.79 | 0.50 | -0.01 | -0.14 | 0.78 | 1.41 | 0.88 | -0.07 | 0.02 | 0.01 | 2.603 | 0.196 | 5.38 | 20.0 |
| 2.8 | 5.98 | 5.43 | 6.55 | 0.55 | 0.02 | -0.09 | 1.45 | 2.05 | 1.63 | 0.28 | 0.04 | -0.12 | 2.471 | 0.346 | 9.82 | 18.7 |
| 2.9 | 5.03 | 5.53 | 5.81 | 0.46 | 0.04 | -0.09 | 2.31 | 1.83 | 2.22 | 0.57 | 0.26 | -0.14 | 2.378 | 0.446 | 13.10 | 18.0 |
| 3.0 | 4.68 | 5.59 | 5.25 | 0.13 | 0.06 | -0.06 | 1.54 | 1.68 | 2.07 | 0.38 | 0.13 | 0.08 | 2.306 | 0.383 | 11.63 | 16.7 |
| 3.1 | 4.86 | 5.65 | 5.44 | 0.11 | -0.11 | -0.14 | 1.43 | 1.97 | 2.19 | 0.41 | 0.21 | -0.01 | 2.340 | 0.399 | 12.52 | 17.3 |
| 3.2 | 5.36 | 5.90 | 5.60 | 0.09 | -0.17 | -0.15 | 2.16 | 2.31 | 1.98 | 0.58 | -0.20 | -0.45 | 2.412 | 0.446 | 14.46 | 18.6 |
| 3.3 | 4.48 | 5.98 | 5.46 | -0.16 | 0.07 | -0.22 | 2.46 | 2.95 | 2.61 | 0.61 | -0.26 | -0.34 | 2.371 | 0.563 | 18.85 | 18.8 |
| 3.4 | 3.97 | 4.71 | 4.73 | -0.13 | 0.29 | 0.36 | 2.20 | 3.46 | 3.10 | 0.54 | 0.05 | -0.29 | 2.215 | 0.660 | 22.73 | 17.8 |
| 3.5 | 3.65 | 4.28 | 4.04 | -0.40 | 0.06 | 0.25 | 2.03 | 3.06 | 2.86 | 0.62 | 0.12 | 0.05 | 2.096 | 0.633 | 22.44 | 16.1 |
| 3.6 | 3.84 | 4.12 | 3.80 | -0.48 | 0.03 | -0.03 | 1.78 | 2.82 | 2.99 | 0.39 | 0.25 | 0.13 | 2.072 | 0.611 | 22.29 | 15.7 |
| 3.7 | 3.86 | 4.27 | 3.71 | -0.26 | 0.03 | -0.06 | 1.66 | 2.94 | 2.45 | 0.03 | 0.06 | -0.06 | 2.066 | 0.568 | 21.30 | 15.0 |
| 3.8 | 3.99 | 3.92 | 3.94 | -0.42 | -0.13 | 0.07 | 1.59 | 3.33 | 2.24 | 0.11 | 0.08 | -0.05 | 2.069 | 0.576 | 22.20 | 15.3 |
| 3.9 | 3.99 | 3.54 | 3.45 | -0.45 | -0.05 | -0.07 | 2.04 | 3.78 | 2.23 | 0.21 | -0.09 | -0.18 | 2.025 | 0.663 | 26.19 | 15.8 |
| 4.0 | 3.70 | 2.39 | 3.62 | -0.41 | 0.05 | 0.06 | 2.04 | 2.51 | 2.35 | -0.13 | 0.14 | -0.09 | 1.899 | 0.606 | 24.55 | 13.7 |
| 4.1 | 3.46 | 2.83 | 3.32 | -0.29 | -0.03 | 0.06 | 1.66 | 2.13 | 2.07 | -0.06 | -0.01 | -0.08 | 1.865 | 0.523 | 21.75 | 12.1 |
| 4.2 | 3.49 | 2.79 | 3.19 | -0.24 | 0.02 | 0.10 | 1.51 | 1.90 | 2.22 | -0.24 | -0.05 | -0.03 | 1.848 | 0.508 | 21.61 | 11.7 |
| 4.3 | 3.86 | 3.24 | 3.23 | 0.09 | 0.15 | 0.04 | 1.76 | 2.28 | 2.05 | -0.14 | -0.08 | -0.09 | 1.929 | 0.526 | 22.93 | 13.0 |
| 4.4 | 3.50 | 3.05 | 3.21 | 0.04 | 0.11 | 0.16 | 1.81 | 2.03 | 2.26 | -0.04 | 0.23 | -0.04 | 1.883 | 0.541 | 24.12 | 12.5 |
| 4.5 | 3.32 | 3.02 | 3.05 | 0.12 | -0.02 | 0.12 | 1.71 | 2.15 | 1.96 | 0.07 | 0.07 | -0.01 | 1.846 | 0.525 | 23.96 | 11.9 |
| 4.6 | 3.14 | 2.64 | 2.72 | -0.15 | -0.06 | 0.15 | 1.58 | 2.11 | 1.54 | 0.11 | 0.07 | 0.08 | 1.755 | 0.498 | 23.20 | 10.6 |
| 4.7 | 3.09 | 2.33 | 2.79 | -0.29 | -0.02 | 0.00 | 1.43 | 1.49 | 1.48 | 0.07 | 0.12 | 0.09 | 1.709 | 0.428 | 20.41 | 9.2 |
| 4.8 | 3.32 | 2.61 | 2.81 | -0.28 | -0.14 | 0.00 | 1.04 | 1.20 | 1.00 | -0.21 | 0.00 | -0.04 | 1.735 | 0.311 | 15.15 | 8.4 |
| 4.9 | 3.44 | 2.68 | 3.09 | -0.15 | -0.12 | 0.08 | 0.80 | 0.97 | 0.84 | -0.16 | -0.03 | -0.01 | 1.769 | 0.246 | 12.24 | 8.4 |
| 5.0 | 3.71 | 2.87 | 3.10 | -0.11 | -0.06 | 0.02 | 0.90 | 0.78 | 0.88 | -0.18 | -0.09 | 0.00 | 1.811 | 0.235 | 11.90 | 8.9 |
| 5.1 | 3.91 | 3.21 | 3.46 | -0.06 | 0.00 | 0.01 | 1.12 | 0.69 | 0.78 | -0.18 | -0.12 | 0.01 | 1.892 | 0.229 | 11.81 | 10.1 |
| 5.2 | 3.92 | 3.32 | 3.87 | 0.12 | 0.08 | 0.00 | 1.29 | 0.78 | 0.80 | -0.18 | -0.03 | 0.04 | 1.940 | 0.246 | 12.98 | 10.9 |
| 5.3 | 3.52 | 3.47 | 3.78 | 0.12 | 0.09 | -0.09 | 1.49 | 0.68 | 1.21 | 0.05 | 0.02 | 0.06 | 1.917 | 0.294 | 15.81 | 10.8 |
| 5.4 | 3.66 | 3.89 | 3.74 | 0.09 | 0.07 | 0.00 | 1.21 | 0.70 | 1.15 | 0.07 | 0.05 | -0.09 | 1.957 | 0.260 | 14.24 | 11.2 |
| 5.5 | 3.55 | 3.92 | 3.75 | 0.03 | 0.05 | 0.06 | 0.89 | 0.98 | 0.89 | 0.03 | 0.06 | -0.08 | 1.948 | 0.236 | 13.16 | 10.9 |
| 5.6 | 3.98 | 3.86 | 3.90 | -0.07 | -0.10 | 0.08 | 0.91 | 0.96 | 1.11 | 0.10 | 0.03 | 0.01 | 1.994 | 0.249 | 14.14 | 11.7 |
| 5.7 | 4.32 | 3.96 | 3.76 | 0.04 | 0.14 | 0.05 | 1.38 | 1.07 | 1.22 | 0.15 | -0.05 | 0.01 | 2.026 | 0.302 | 17.44 | 12.4 |
| 5.8 | 3.51 | 3.86 | 3.74 | -0.24 | 0.05 | -0.01 | 1.57 | 0.98 | 1.25 | 0.13 | -0.08 | -0.01 | 1.951 | 0.324 | 19.06 | 11.6 |
| 5.9 | 3.94 | 4.38 | 3.66 | -0.16 | 0.00 | 0.10 | 1.10 | 1.19 | 1.10 | -0.08 | -0.06 | -0.05 | 2.018 | 0.279 | 16.69 | 12.1 |
| 6.0 | 3.74 | 4.00 | 3.82 | -0.08 | 0.06 | 0.01 | 1.18 | 1.02 | 0.84 | 0.16 | 0.09 | 0.11 | 1.980 | 0.257 | 15.60 | 11.5 |
| 6.1 | 4.11 | 4.58 | 4.07 | -0.30 | -0.01 | 0.06 | 0.69 | 0.77 | 0.51 | 0.02 | 0.00 | 0.02 | 2.068 | 0.158 | 9.77 | 12.3 |
| 6.2 | 4.25 | 4.25 | 4.54 | -0.30 | -0.12 | -0.02 | 0.89 | 1.03 | 0.48 | -0.08 | 0.00 | 0.04 | 2.094 | 0.191 | 12.01 | 12.9 |
| 6.3 | 4.38 | 4.96 | 5.05 | -0.11 | 0.02 | 0.03 | 1.11 | 1.30 | 0.71 | -0.39 | -0.18 | 0.07 | 2.202 | 0.236 | 15.04 | 14.6 |
| 6.4 | 4.94 | 4.68 | 5.66 | 0.17 | 0.32 | 0.04 | 0.96 | 1.84 | 1.03 | -0.32 | -0.36 | -0.15 | 2.274 | 0.280 | 18.18 | 16.0 |
| 6.5 | 5.65 | 4.92 | 6.09 | 0.15 | 0.37 | -0.14 | 1.89 | 2.45 | 2.19 | -0.60 | 0.16 | 0.07 | 2.400 | 0.453 | 29.84 | 18.5 |
| 6.6 | 5.15 | 4.05 | 5.60 | 0.79 | 0.41 | 0.03 | 3.01 | 1.86 | 4.43 | 0.16 | 0.36 | 0.00 | 2.320 | 0.669 | 44.73 | 18.8 |
| 6.7 | 3.90 | 4.25 | 3.44 | 0.30 | -0.04 | 0.03 | 3.37 | 1.89 | 3.51 | 0.83 | 0.59 | 0.03 | 2.087 | 0.701 | 47.60 | 16.9 |
| 6.8 | 2.74 | 4.19 | 3.11 | -0.50 | -0.17 | -0.05 | 1.34 | 1.53 | 1.00 | -0.03 | -0.03 | 0.01 | 1.862 | 0.346 | 23.85 | 10.4 |
| 6.9 | 4.00 | 4.50 | 4.48 | 0.04 | -0.11 | -0.11 | 0.74 | 1.15 | 1.03 | -0.15 | -0.01 | 0.00 | 2.093 | 0.233 | 16.30 | 13.0 |
| 7.0 | 4.80 | 5.50 | 5.08 | 0.10 | 0.06 | -0.08 | 1.17 | 1.61 | 1.28 | -0.15 | 0.01 | -0.10 | 2.283 | 0.297 | 21.07 | 16.0 |
| 7.1 | 5.12 | 5.54 | 5.68 | 0.26 | -0.02 | -0.09 | 1.55 | 2.23 | 1.68 | 0.27 | 0.08 | -0.05 | 2.365 | 0.385 | 27.70 | 17.5 |
| 7.2 | 5.16 | 5.13 | 5.84 | -0.03 | -0.04 | 0.27 | 2.41 | 2.95 | 2.81 | 0.33 | 0.12 | -0.12 | 2.388 | 0.570 | 41.59 | 19.1 |
| 7.3 | 4.62 | 4.97 | 4.61 | -0.14 | -0.27 | -0.05 | 2.21 | 2.72 | 3.31 | 0.23 | 0.04 | 0.13 | 2.259 | 0.607 | 44.93 | 17.8 |
| 7.4 | 4.71 | 4.83 | 4.70 | -0.23 | -0.17 | -0.11 | 2.24 | 2.81 | 2.47 | 0.20 | -0.11 | 0.02 | 2.249 | 0.557 | 41.78 | 17.2 |
| 7.5 | 4.75 | 4.73 | 5.03 | -0.24 | -0.11 | -0.14 | 2.40 | 2.92 | 2.73 | 0.00 | -0.25 | -0.12 | 2.277 | 0.589 | 44.79 | 17.8 |
| 7.6 | 4.99 | 5.13 | 5.29 | -0.32 | 0.11 | -0.03 | 2.37 | 2.76 | 3.07 | -0.11 | -0.18 | -0.19 | 2.340 | 0.583 | 44.94 | 18.6 |
| 7.7 | 5.07 | 5.22 | 5.26 | 0.07 | 0.13 | 0.04 | 3.04 | 3.29 | 3.38 | -0.27 | -0.28 | 0.04 | 2.376 | 0.682 | 53.19 | 19.9 |
| 7.8 | 4.51 | 5.29 | 5.23 | 0.21 | 0.22 | -0.02 | 2.92 | 4.12 | 3.82 | 0.05 | -0.04 | -0.23 | 2.365 | 0.765 | 60.51 | 20.5 |
| 7.9 | 4.59 | 3.84 | 4.64 | 0.11 | 0.24 | 0.22 | 2.82 | 4.23 | 4.11 | 0.14 | -0.11 | -0.30 | 2.245 | 0.828 | 66.33 | 20.1 |
| 8.0 | 4.59 | 4.16 | 4.31 | -0.16 | 0.46 | 0.24 | 3.09 | 4.22 | 4.28 | -0.01 | 0.01 | 0.13 | 2.255 | 0.856 | 69.44 | 20.5 |
| 8.1 | 4.86 | 4.20 | 4.19 | 0.00 | 0.25 | 0.10 | 3.29 | 3.68 | 4.32 | 0.18 | 0.41 | 0.05 | 2.260 | 0.833 | 68.40 | 20.2 |
| 8.2 | 4.86 | 4.46 | 3.85 | -0.03 | 0.07 | 0.13 | 3.39 | 4.12 | 4.10 | 0.07 | 0.13 | -0.16 | 2.263 | 0.855 | 71.04 | 20.6 |
| 8.3 | 4.43 | 4.09 | 3.99 | -0.23 | 0.04 | 0.34 | 3.90 | 4.92 | 4.41 | 0.34 | 0.40 | 0.16 | 2.263 | 0.975 | 82.02 | 22.0 |
| 8.4 | 4.41 | 3.21 | 3.55 | -0.19 | -0.28 | -0.02 | 3.44 | 4.47 | 4.42 | 0.04 | 0.27 | 0.12 | 2.153 | 0.955 | 81.30 | 20.9 |
| 8.5 | 4.90 | 3.34 | 3.16 | -0.16 | -0.38 | -0.01 | 3.81 | 4.34 | 4.36 | 0.14 | 0.00 | -0.05 | 2.172 | 0.959 | 82.62 | 21.2 |
| 8.6 | 4.19 | 3.02 | 3.12 | -0.35 | -0.07 | 0.26 | 4.37 | 4.07 | 3.83 | -0.25 | -0.15 | -0.07 | 2.096 | 0.975 | 85.02 | 20.5 |
| 8.7 | 4.06 | 3.00 | 3.40 | -0.05 | 0.11 | 0.19 | 4.22 | 4.09 | 3.91 | -0.26 | -0.16 | 0.13 | 2.103 | 0.969 | 85.42 | 20.4 |
| 8.8 | 4.04 | 2.99 | 3.22 | 0.02 | 0.20 | -0.05 | 4.04 | 3.86 | 4.15 | -0.21 | 0.01 | 0.15 | 2.085 | 0.963 | 85.93 | 20.2 |
| 8.9 | 4.07 | 2.98 | 3.17 | -0.15 | 0.14 | 0.13 | 4.44 | 4.17 | 3.95 | -0.14 | 0.30 | 0.18 | 2.098 | 0.998 | 90.01 | 20.8 |
| 9.0 | 3.93 | 3.01 | 3.13 | -0.11 | -0.15 | -0.10 | 4.64 | 3.64 | 4.12 | -0.16 | 0.15 | 0.21 | 2.083 | 0.992 | 90.47 | 20.5 |
| 9.1 | 3.52 | 3.06 | 3.23 | 0.13 | -0.10 | 0.05 | 4.55 | 3.78 | 3.94 | -0.13 | -0.03 | 0.06 | 2.062 | 0.992 | 91.46 | 20.3 |
| 9.2 | 3.48 | 3.04 | 2.81 | -0.06 | 0.03 | -0.02 | 4.54 | 3.72 | 4.09 | -0.03 | 0.07 | 0.10 | 2.034 | 1.012 | 94.36 | 20.4 |
| 9.3 | 3.46 | 3.30 | 3.33 | -0.01 | 0.12 | -0.02 | 4.44 | 3.87 | 3.73 | -0.29 | 0.17 | 0.12 | 2.074 | 0.968 | 91.24 | 20.1 |
| 9.4 | 3.35 | 3.24 | 3.35 | 0.17 | 0.09 | -0.06 | 4.78 | 3.94 | 4.22 | 0.03 | 0.17 | 0.04 | 2.092 | 1.031 | 98.24 | 21.2 |
| 9.5 | 3.65 | 3.47 | 3.46 | 0.00 | 0.08 | -0.19 | 4.67 | 3.77 | 3.85 | 0.02 | 0.34 | 0.14 | 2.113 | 0.970 | 93.38 | 20.5 |
| 9.6 | 3.46 | 3.54 | 3.61 | -0.02 | -0.12 | -0.27 | 5.20 | 4.22 | 4.25 | -0.17 | 0.42 | -0.03 | 2.157 | 1.057 | 102.82 | 22.2 |
| 9.7 | 2.73 | 3.64 | 3.35 | 0.03 | -0.49 | -0.09 | 5.29 | 4.34 | 4.61 | -0.04 | 0.11 | -0.13 | 2.120 | 1.120 | 110.10 | 23.0 |
| 9.8 | 2.38 | 3.41 | 3.63 | -0.05 | 0.06 | 0.17 | 4.93 | 4.93 | 4.59 | 0.10 | -0.14 | -0.15 | 2.108 | 1.142 | 113.44 | 23.3 |
| 9.9 | 2.93 | 3.61 | 3.70 | 0.01 | 0.09 | -0.03 | 5.07 | 5.15 | 5.29 | -0.11 | 0.07 | -0.02 | 2.192 | 1.180 | 118.36 | 24.3 |
| 10.0 | 2.23 | 3.28 | 3.10 | 0.18 | -0.17 | 0.03 | 5.36 | 5.33 | 5.87 | 0.00 | 0.39 | 0.11 | 2.132 | 1.294 | 131.18 | 25.8 |
| 10.1 | 2.50 | 2.93 | 3.03 | 0.03 | -0.14 | -0.33 | 4.99 | 5.52 | 6.07 | -0.07 | 0.27 | 0.02 | 2.124 | 1.301 | 133.19 | 25.8 |
| 10.2 | 2.38 | 2.66 | 2.23 | 0.10 | -0.33 | -0.13 | 5.25 | 5.90 | 6.05 | 0.06 | 0.26 | -0.24 | 2.080 | 1.379 | 142.58 | 26.9 |
| 10.3 | 2.48 | 2.31 | 1.86 | -0.02 | -0.39 | 0.25 | 5.27 | 5.87 | 5.93 | 0.06 | 0.13 | -0.15 | 2.040 | 1.395 | 145.61 | 27.1 |
| 10.4 | 2.04 | 1.88 | 1.67 | -0.12 | -0.68 | -0.06 | 5.52 | 6.22 | 6.11 | 0.22 | -0.18 | -0.04 | 2.012 | 1.479 | 155.87 | 28.6 |
| 10.5 | 2.08 | 1.72 | 1.45 | -0.26 | -0.33 | 0.08 | 5.52 | 5.78 | 6.12 | -0.03 | -0.24 | -0.12 | 1.976 | 1.470 | 156.39 | 28.3 |
| 10.6 | 1.60 | 1.20 | 0.79 | 0.09 | -0.21 | 0.15 | 5.57 | 6.12 | 6.02 | -0.18 | -0.09 | -0.14 | 1.900 | 1.554 | 166.93 | 29.8 |
| 10.7 | 1.74 | 1.02 | 0.63 | -0.04 | -0.22 | 0.21 | 5.53 | 5.84 | 5.80 | 0.08 | -0.31 | 0.22 | 1.866 | 1.534 | 166.32 | 29.5 |
| 10.8 | 1.08 | 0.60 | 0.41 | -0.01 | -0.16 | -0.11 | 5.86 | 5.80 | 5.64 | 0.07 | -0.26 | 0.30 | 1.803 | 1.599 | 175.01 | 30.8 |
| 10.9 | 1.03 | 0.55 | 0.32 | -0.25 | -0.12 | -0.28 | 5.67 | 5.51 | 5.58 | -0.14 | -0.30 | 0.08 | 1.769 | 1.580 | 174.52 | 30.5 |
| 11.0 | 0.88 | 0.66 | -0.23 | -0.05 | 0.10 | -0.04 | 5.63 | 5.38 | 5.38 | -0.28 | -0.37 | -0.09 | 1.720 | 1.588 | 177.04 | 30.7 |
| 11.1 | 0.68 | 0.36 | -0.21 | 0.04 | 0.15 | -0.08 | 5.94 | 5.80 | 4.92 | -0.15 | -0.14 | 0.10 | 1.708 | 1.626 | 182.88 | 31.6 |
| 11.2 | 0.26 | -0.08 | 0.01 | 0.23 | 0.04 | -0.16 | 5.89 | 5.54 | 5.23 | -0.09 | -0.18 | -0.19 | 1.676 | 1.657 | 188.08 | 32.3 |
| 11.3 | -0.17 | -0.44 | -0.38 | 0.10 | 0.22 | 0.05 | 5.77 | 5.60 | 4.91 | 0.10 | -0.01 | -0.03 | 1.598 | 1.698 | 194.52 | 33.7 |
| 11.4 | -0.50 | -0.81 | -0.35 | -0.06 | 0.11 | 0.01 | 5.57 | 5.31 | 4.76 | -0.03 | -0.05 | -0.01 | 1.532 | 1.702 | 196.61 | 34.1 |
| 11.5 | -0.71 | -1.09 | -0.65 | 0.09 | 0.13 | 0.03 | 5.33 | 4.92 | 4.98 | -0.05 | 0.04 | -0.03 | 1.471 | 1.726 | 201.19 | 35.3 |
| 11.6 | -1.13 | -1.16 | -1.22 | -0.07 | -0.03 | -0.10 | 5.20 | 4.56 | 4.56 | 0.06 | 0.03 | 0.13 | 1.368 | 1.745 | 205.13 | 36.8 |
| 11.7 | -1.41 | -1.33 | -1.23 | 0.08 | -0.01 | -0.14 | 4.85 | 4.25 | 4.14 | 0.03 | 0.11 | -0.07 | 1.282 | 1.722 | 204.20 | 37.3 |
| 11.8 | -1.48 | -1.24 | -1.20 | -0.04 | -0.06 | -0.04 | 4.08 | 3.84 | 3.59 | 0.06 | 0.02 | -0.13 | 1.172 | 1.637 | 195.77 | 36.6 |
| 11.9 | -1.18 | -1.03 | -0.98 | 0.02 | -0.10 | 0.00 | 3.95 | 3.61 | 3.57 | -0.06 | 0.09 | -0.13 | 1.183 | 1.568 | 189.18 | 34.5 |
| 12.0 | -1.21 | -0.94 | -0.81 | -0.08 | -0.12 | 0.04 | 3.80 | 3.59 | 3.42 | 0.02 | -0.09 | -0.12 | 1.172 | 1.536 | 186.84 | 33.7 |
| 12.1 | -1.21 | -0.88 | -0.80 | -0.11 | -0.04 | 0.03 | 3.56 | 3.44 | 3.28 | -0.07 | -0.06 | 0.00 | 1.140 | 1.503 | 184.38 | 33.3 |
| 12.2 | -0.99 | -0.73 | -0.65 | 0.01 | -0.06 | -0.06 | 3.70 | 3.46 | 3.46 | -0.12 | -0.15 | -0.05 | 1.190 | 1.486 | 183.78 | 32.0 |
| 12.3 | -1.29 | -0.89 | -0.88 | 0.07 | -0.02 | 0.05 | 3.55 | 3.46 | 3.28 | -0.17 | -0.06 | -0.20 | 1.132 | 1.517 | 189.07 | 33.8 |
| 12.4 | -1.22 | -0.77 | -0.70 | 0.16 | 0.07 | 0.04 | 3.35 | 3.43 | 3.14 | 0.01 | -0.13 | -0.11 | 1.125 | 1.471 | 184.83 | 32.6 |
| 12.5 | -1.29 | -1.05 | -0.78 | 0.09 | 0.08 | 0.14 | 3.13 | 3.56 | 3.11 | 0.09 | -0.05 | -0.09 | 1.093 | 1.495 | 189.37 | 34.0 |
| 12.6 | -1.09 | -1.29 | -0.75 | -0.02 | 0.09 | 0.19 | 2.93 | 3.28 | 3.11 | 0.06 | -0.01 | 0.02 | 1.057 | 1.470 | 187.72 | 33.9 |
| 13.0 | -1.03 | -1.07 | -0.84 | -0.04 | 0.01 | 0.07 | 2.59 | 2.77 | 2.87 | 0.00 | 0.00 | -0.06 | 0.983 | 1.395 | 183.77 | 33.2 |
| 13.5 | -1.16 | -1.33 | -1.16 | 0.12 | 0.07 | 0.07 | 2.40 | 2.31 | 2.50 | 0.02 | -0.13 | 0.00 | 0.859 | 1.399 | 191.39 | 36.6 |
| 14.0 | -0.80 | -1.01 | -1.12 | 0.02 | 0.01 | 0.03 | 1.70 | 1.69 | 1.83 | 0.06 | 0.05 | 0.07 | 0.714 | 1.218 | 172.90 | 35.4 |
| 14.5 | -0.70 | -0.84 | -0.93 | -0.03 | -0.03 | -0.02 | 1.54 | 1.47 | 1.51 | -0.01 | -0.01 | 0.02 | 0.668 | 1.127 | 165.61 | 34.1 |
| 15.0 | -0.76 | -0.69 | -0.63 | 0.02 | 0.04 | 0.00 | 1.48 | 1.32 | 1.40 | 0.06 | -0.02 | 0.01 | 0.658 | 1.062 | 161.39 | 32.1 |
| 15.5 | -0.68 | -0.64 | -0.68 | -0.01 | 0.01 | 0.03 | 1.17 | 1.18 | 1.18 | 0.03 | 0.06 | 0.02 | 0.587 | 1.005 | 157.92 | 33.5 |
| 16.0 | -0.40 | -0.42 | -0.45 | -0.02 | -0.04 | -0.02 | 1.04 | 1.00 | 0.94 | 0.02 | 0.01 | 0.04 | 0.571 | 0.866 | 140.50 | 29.1 |
| 16.5 | -0.32 | -0.33 | -0.36 | 0.00 | -0.06 | -0.01 | 0.99 | 0.98 | 0.93 | -0.02 | -0.01 | -0.02 | 0.587 | 0.823 | 137.65 | 26.6 |
| 17.0 | -0.28 | -0.32 | -0.31 | 0.01 | -0.04 | -0.01 | 0.94 | 0.95 | 0.93 | 0.01 | -0.01 | -0.01 | 0.585 | 0.804 | 138.48 | 25.9 |
| 17.5 | -0.28 | -0.24 | -0.28 | 0.00 | 0.00 | 0.04 | 0.77 | 0.73 | 0.76 | 0.00 | -0.02 | -0.02 | 0.516 | 0.730 | 129.41 | 27.1 |
| 18.0 | -0.16 | -0.16 | -0.15 | 0.02 | 0.03 | 0.02 | 0.77 | 0.69 | 0.68 | -0.01 | -0.03 | 0.00 | 0.535 | 0.665 | 121.27 | 23.5 |
| 18.5 | -0.11 | -0.13 | -0.08 | 0.00 | 0.01 | 0.02 | 0.69 | 0.65 | 0.64 | 0.00 | -0.01 | 0.03 | 0.530 | 0.623 | 116.74 | 22.4 |
| 19.0 | -0.09 | -0.07 | -0.08 | -0.01 | 0.01 | -0.01 | 0.62 | 0.57 | 0.60 | 0.00 | -0.01 | 0.03 | 0.510 | 0.583 | 112.20 | 22.1 |
| 19.5 | -0.01 | 0.01 | 0.01 | -0.01 | 0.02 | -0.01 | 0.58 | 0.53 | 0.53 | -0.01 | -0.01 | 0.00 | 0.524 | 0.523 | 103.37 | 19.3 |
| 20.0 | 0.01 | 0.07 | 0.07 | 0.00 | 0.01 | -0.02 | 0.50 | 0.53 | 0.54 | -0.01 | 0.00 | -0.01 | 0.534 | 0.489 | 99.07 | 17.7 |
| 20.5 | 0.07 | 0.07 | 0.05 | 0.02 | 0.00 | -0.01 | 0.47 | 0.49 | 0.52 | -0.01 | 0.00 | 0.01 | 0.530 | 0.466 | 96.88 | 17.1 |
| 21.0 | 0.11 | 0.09 | 0.09 | 0.01 | 0.01 | 0.01 | 0.47 | 0.45 | 0.45 | 0.00 | 0.00 | 0.01 | 0.528 | 0.431 | 91.69 | 16.2 |
| 21.5 | 0.14 | 0.12 | 0.13 | 0.01 | 0.02 | 0.00 | 0.43 | 0.42 | 0.38 | 0.02 | 0.00 | 0.00 | 0.529 | 0.388 | 84.45 | 15.0 |
| 22.0 | 0.15 | 0.17 | 0.18 | -0.01 | 0.00 | 0.00 | 0.38 | 0.36 | 0.37 | 0.01 | 0.01 | -0.01 | 0.534 | 0.345 | 77.00 | 13.6 |
| 22.5 | 0.19 | 0.20 | 0.19 | 0.01 | 0.00 | 0.00 | 0.34 | 0.32 | 0.34 | 0.00 | 0.01 | 0.01 | 0.540 | 0.310 | 70.61 | 12.4 |
| 23.0 | 0.20 | 0.23 | 0.22 | 0.00 | 0.00 | -0.01 | 0.31 | 0.30 | 0.32 | 0.00 | 0.00 | 0.00 | 0.547 | 0.284 | 66.23 | 11.6 |
| 23.5 | 0.25 | 0.26 | 0.25 | -0.01 | -0.01 | -0.01 | 0.28 | 0.27 | 0.27 | 0.00 | 0.00 | 0.00 | 0.558 | 0.243 | 57.80 | 10.2 |
| 24.0 | 0.28 | 0.29 | 0.28 | 0.00 | -0.01 | 0.00 | 0.26 | 0.27 | 0.25 | 0.00 | 0.01 | -0.01 | 0.580 | 0.226 | 55.09 | 9.0 |
| 24.5 | 0.29 | 0.33 | 0.31 | -0.01 | -0.01 | 0.00 | 0.21 | 0.23 | 0.22 | 0.00 | -0.01 | 0.00 | 0.589 | 0.187 | 46.32 | 8.0 |
| 25.0 | 0.34 | 0.35 | 0.35 | 0.00 | 0.00 | 0.00 | 0.20 | 0.20 | 0.20 | 0.00 | 0.00 | 0.00 | 0.611 | 0.164 | 41.55 | 6.8 |

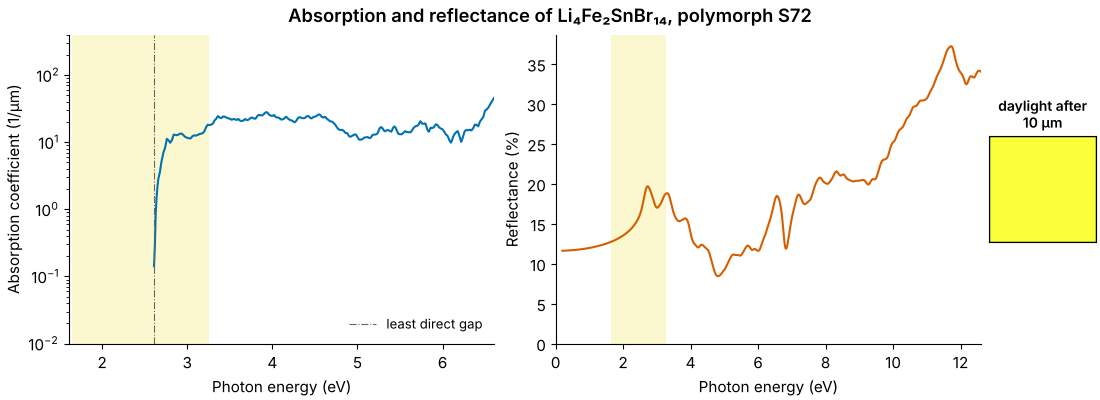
The absorption coefficient of the mean permittivity (left), and the reflectance face on as a mean over polarisations, smoothed by 0.05 eV (middle), moved up by 0.72 eV to HSE06's gap. Yellow marks the visible range. The square is the colour of daylight after 10 µm of the crystal, with no loss to reflection.

Daylight that has passed 10 µm of the crystal has the CIELAB coordinates L* 99, a* -27, b* 88, which is yellow. With no shift it has L* 8, a* 43, b* 14, which is dark red. Daylight and the eye are the CIE's standards, D65 and the observer of 1931.

These are the most prominent peaks of the mean ε₂ between bands below 13 eV, after smoothing by 0.1 eV. The shares are those of the transitions within 0.25 eV of each, by the shells on which they start and end.

| Energy (eV) | ε₂ | Largest shares |
| --- | --- | --- |
| 3.40 | 2.83 | Br p → Fe d 63% and Br p → Br p 25% |
| 5.76 | 1.17 | Br p → Fe d 57% and Br p → Br p 22% |
| 6.64 | 2.58 | Br p → Br p 39%, Br p → Sn s 16% and Br p → Fe d 8% |
| 10.52 | 5.88 | Br p → Br d 35% and Br p → Br p 23% |

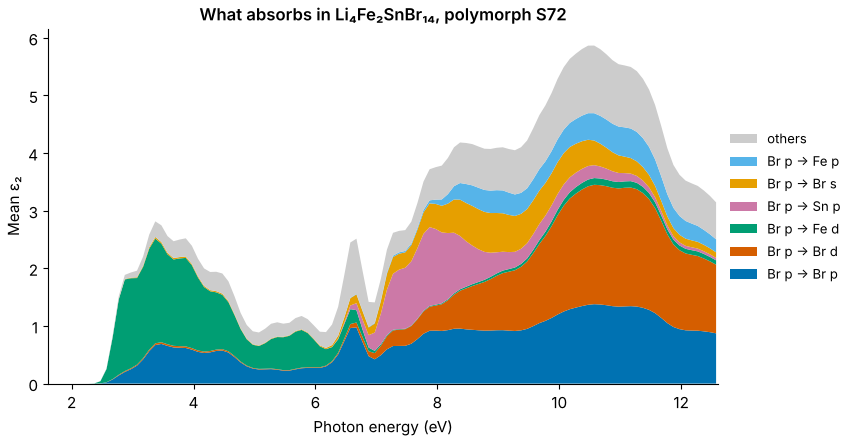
The mean ε₂, moved up by 0.72 eV to HSE06's gap, smoothed by 0.1 eV and split by the shells on which its transitions start and end. The shares are those at the coarser mesh's points, by the states' weights in the atoms' spheres.

#### Energy loss and films

A fast electron loses energy in proportion to −Im(1/ε), which peaks at a plasmon, where ε₁ passes through zero. A peak at which ε₁ stays far from zero comes from transitions between bands, and the main plasmon can lie above the range shown. Local fields, which are left out, move such peaks, and transitions above 30 eV count here only by their static part.

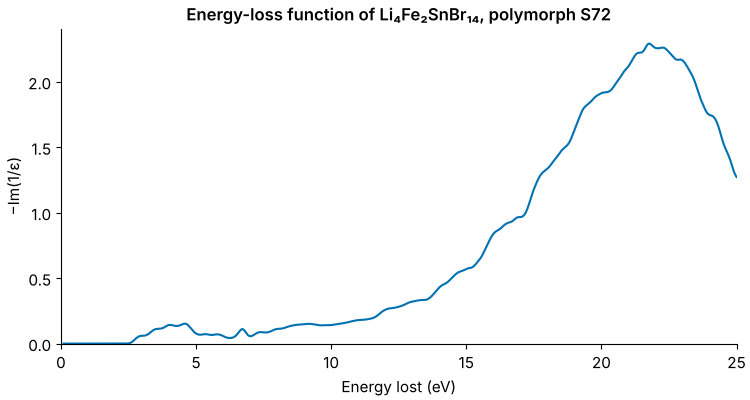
The loss function of the mean permittivity, as fast electrons would see it at small angles, moved up by 0.72 eV to HSE06's gap, smoothed by 0.1 eV.

| Peak (eV) | −Im(1/ε) | ε₁ there | ε₂ there |
| --- | --- | --- | --- |
| 21.76 | 2.29 | 0.14 | 0.38 |

A free-standing film of thickness d passes the share |(1 − r²) e^(iδ) / (1 − r² e^(2iδ))|² of the light, with r = (√ε − 1)/(√ε + 1) and δ = 2π √ε d/λ. The table gives it in %, for the mean permittivity.

| Wavelength (nm) | 50 nm | 200 nm | 1000 nm |
| --- | --- | --- | --- |
| 193 | 29.2 | 2.0 | 0.0 |
| 248 | 47.5 | 7.9 | 0.0 |
| 355 | 24.0 | 0.8 | 0.0 |
| 405 | 33.5 | 5.9 | 0.0 |
| 486 | 50.9 | 98.7 | 77.5 |
| 589 | 61.3 | 57.3 | 58.7 |
| 656 | 66.0 | 67.8 | 59.0 |
| 1064 | 82.9 | 79.4 | 93.0 |
| 1550 | 91.0 | 62.3 | 67.0 |
| 2500 | 96.3 | 69.5 | 66.5 |

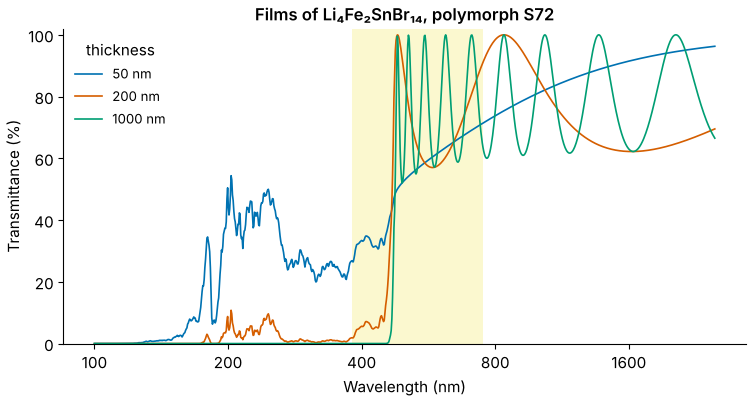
The transmittance of free-standing films of fine grains, with their interference fringes, moved up by 0.72 eV to HSE06's gap. Yellow marks the visible range.

#### Refractive index

Under the gap the principal indices are the roots of the tensor's eigenvalues, and the birefringence is the greatest less the least. The lattice's part, which lowers the index in the infrared, is left out.

| Wavelength (nm) | Least | Middle | Greatest | Mean | Birefringence |
| --- | --- | --- | --- | --- | --- |
| 589 | 2.124 | 2.192 | 2.239 | 2.185 | 0.115 |
| 656 | 2.089 | 2.151 | 2.192 | 2.144 | 0.103 |
| 1064 | 2.024 | 2.074 | 2.105 | 2.068 | 0.082 |
| 1550 | 2.007 | 2.055 | 2.084 | 2.049 | 0.077 |
| 2500 | 1.999 | 2.046 | 2.073 | 2.039 | 0.074 |
| 5000 | 1.995 | 2.041 | 2.068 | 2.035 | 0.073 |

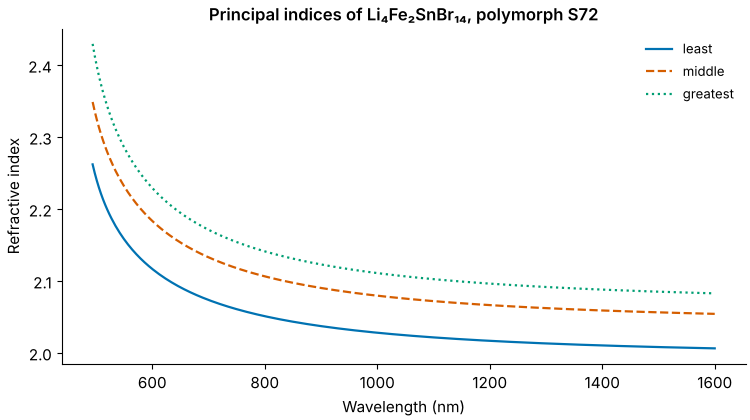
The three principal refractive indices where the crystal doesn't absorb by direct transitions, moved up by 0.72 eV to HSE06's gap. The lattice's part is left out.

Up to 1.96 eV the mean permittivity fits Sellmeier's form n² = 2.9849 + 1.1512 λ²/(λ² − 0.12301), with λ in µm, and misses by 4.6e-04 as a root mean square. From it come the group index, n − λ dn/dλ, and the dispersion of the group velocity, λ³/(2πc²) d²n/dλ². The lattice's part, which turns the dispersion negative in the infrared, is left out.

| Wavelength (nm) | Index | Group index | Dispersion (fs²/mm) |
| --- | --- | --- | --- |
| 656 | 2.144 | 2.445 | 1559 |
| 1064 | 2.068 | 2.144 | 495 |
| 1550 | 2.049 | 2.081 | 281 |
| 2500 | 2.039 | 2.051 | 157 |

#### As a solar absorber

A film of thickness d with a mirror behind it absorbs the share 1 − exp(−2αd) of each energy in the standard spectrum AM1.5G (ASTM G173, 1000 W/m²), which gives its short-circuit current J. Its dark current is taken as the emission of a perfect absorber with its gap of 2.5230 eV, without spin–orbit coupling, at 300 K: J₀ = 2πq (kT)³ (x² + 2x + 2) exp(−x)/(h³c²) = 1.10e-36 mA/cm², with q the electron's charge and x the gap over kT. So a weak edge lowers the current, and isn't allowed to raise the open-circuit voltage, V = kT ln(J/J₀ + 1)/q. The efficiency is the greatest power on the diode's curve, J × V × the fill factor, over the sunlight's. All the sunlight above the gap would give 5.9 mA/cm² and 12.1%, which is Shockley and Queisser's limit. Defects, reflection and transport are left out.

| Thickness (nm) | J (mA/cm²) | Share of the light above the gap (%) | V (V) | Fill factor | Efficiency (%) |
| --- | --- | --- | --- | --- | --- |
| 50 | 3.09 | 52 | 2.170 | 0.936 | 6.3 |
| 100 | 3.97 | 67 | 2.176 | 0.936 | 8.1 |
| 200 | 4.45 | 75 | 2.179 | 0.936 | 9.1 |
| 500 | 4.71 | 80 | 2.181 | 0.936 | 9.6 |
| 1000 | 4.81 | 81 | 2.181 | 0.936 | 9.8 |
| 2000 | 4.87 | 82 | 2.181 | 0.936 | 9.9 |
| 5000 | 4.91 | 83 | 2.182 | 0.936 | 10.0 |

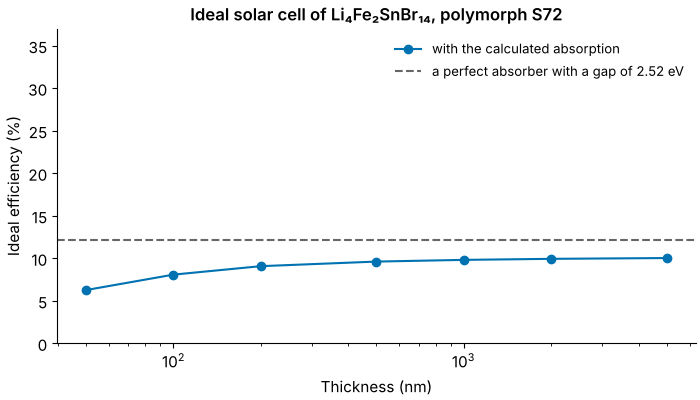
An ideal solar cell's efficiency against the film's thickness, with two passes of the light and a perfect absorber's dark current.

#### Error bars

Each value was found again from the coarser mesh's spectrum, and with the gap raised by its own error bar. Its error bar is the root of the sum of the two changes' squares. That covers the sampling of the Brillouin zone alone, and not along a₃, where both meshes have the same count. The last column has each value with r²SCAN+rVV10+U's own gap, and so shows how much it hangs on the functional. Neither covers excitons, local fields or the lattice's motion.

|  | Finer mesh | Coarser mesh | Gap raised by its error bar | ± | With no shift |
| --- | --- | --- | --- | --- | --- |
| Mean electronic permittivity after the shift | 4.136 | 4.147 | 4.078 | 0.059 | 4.536 |
| Least principal permittivity | 3.975 | 3.983 | 3.923 | 0.053 | 4.333 |
| Greatest principal permittivity | 4.271 | 4.297 | 4.208 | 0.068 | 4.710 |
| Mean index at 589 nm | 2.1852 | 2.1909 | 2.1520 | 0.0336 | – |
| Birefringence at 589 nm without local fields | 0.1152 | 0.1247 | 0.1067 | 0.0128 | – |
| Energy at which absorption first reaches 1 per µm (eV) | 2.631 | 2.630 | 2.756 | 0.124 | 1.915 |
| Absorption 0.5 eV above the least direct gap (1/µm) | 12.63 | 13.05 | 13.18 | 0.69 | 9.52 |
| Absorption 1 eV above the least direct gap (1/µm) | 21.62 | 20.35 | 22.34 | 1.46 | 17.20 |
| Ideal solar efficiency of a 500 nm film (%) | 9.62 | 9.64 | 7.52 | 2.10 | 22.89 |
| Ideal solar efficiency of a 2 µm film (%) | 9.94 | 9.94 | 7.80 | 2.14 | 23.55 |
| Solar limit of a perfect absorber with the same gap (%) | 12.11 | 12.11 | 9.76 | 2.35 | 27.15 |
| Reflectance at 589 nm (%) | 13.84 | 13.93 | 13.36 | 0.49 | 19.68 |

The error bar of HSE06's gaps is the 0.1255 eV between its two meshes, and covers the mesh alone.

#### Limits

The least gap is 0.09 eV under the least direct one, and absorption between the two, which needs a phonon, a turned spin or both, is left out.

HSE06's own direct gap is as low as 2.55 eV at its few points, so the single shift's 2.61 eV is too high.

The shift rests on HSE06. Another hybrid can give another gap, which the error bars don't cover.

Local fields differ between the axes, so they can change the birefringence by far more than its error bar here. A self-consistent response to a field includes them, and this spectrum doesn't.

Transitions within an open shell (d–d or f–f), which are weak but can set a crystal's colour, aren't described by independent electrons. Nor are the multiplets and the pull of a hole left in such a shell, so an edge that starts on one is rough.



Further known sources of error: the limited number of empty bands.

## Carrier masses of Li4Fe2SnBr14 (S72)

The bands are VASP's, in r²SCAN, with a Hubbard U where the polymorph has one.

The values are those of state S72, which stands for the polymorph.

### The bands

The cell, in Å, is the one relaxed in r²SCAN+rVV10, with 21 atoms. Tensors below are in its Cartesian frame, directions in square brackets are the nearest short multiples of its vectors, within 8°, and k-points are fractions of its reciprocal vectors.

```
    6.4254    -0.0195    -0.0287
    0.4605     6.5035    -0.0042
    2.0429     3.0518    13.1887
```

The density was found in r²SCAN+U without spin–orbit coupling, in VASP, with plane waves to 500 eV on a 4×4×2 mesh. rVV10, which serves the forces, is left out. U − J is 2.2 eV on Fe d, as fixed by matching HSE06's moment in this compound. The moments were started parallel, as in the lowest of the calculated orders that fit this cell, though those were compared in another arrangement of the atoms, and the cell ended with 10.0 μB. That state is kept at every temperature. That parts the two spins' edges by 46 meV for holes and 572 meV for electrons. Once heat disorders the moments both spins would count alike, which can double a band's effective density of states and add up to (k/e) ln 2 to the size of its Seebeck coefficient.

VASP printed these iterations, with the energy, its change and the residuals:

```
       N       E                     dE             d eps       ncg     rms          rms(c)
DAV:   1     0.126197019908E+04    0.12620E+04   -0.71877E+04 16365   0.376E+03
DAV:   2    -0.141694050653E+03   -0.14037E+04   -0.13297E+04 15690   0.975E+02
DAV:   3    -0.327720129545E+03   -0.18603E+03   -0.18390E+03 16740   0.198E+02
DAV:   4    -0.332924487119E+03   -0.52044E+01   -0.51751E+01 13485   0.289E+01
DAV:   5    -0.333258993944E+03   -0.33451E+00   -0.33301E+00 15060   0.115E+01
DAV:   6    -0.333275418840E+03   -0.16425E-01   -0.16369E-01 11970   0.180E+00    0.371E+01
DAV:   7    -0.279455652229E+03    0.53820E+02   -0.69425E+01 14625   0.140E+02    0.175E+01
DAV:   8    -0.280257455937E+03   -0.80180E+00   -0.72014E+00 15810   0.321E+01    0.145E+01
DAV:   9    -0.279780326144E+03    0.47713E+00   -0.15030E+00 14580   0.158E+01    0.966E+00
DAV:  10    -0.279582641670E+03    0.19768E+00   -0.14699E+00 13650   0.139E+01    0.454E+00
DAV:  11    -0.279653638834E+03   -0.70997E-01   -0.41205E-01 14580   0.966E+00    0.197E+00
DAV:  12    -0.279657696066E+03   -0.40572E-02   -0.27321E-02 14805   0.194E+00    0.116E+00
DAV:  13    -0.279653844049E+03    0.38520E-02   -0.32696E-02 14430   0.367E+00    0.543E-01
DAV:  14    -0.279654645526E+03   -0.80148E-03   -0.79557E-03 15045   0.105E+00    0.251E-01
DAV:  15    -0.279654667269E+03   -0.21743E-04   -0.24292E-03 14010   0.856E-01    0.123E-01
DAV:  16    -0.279654819065E+03   -0.15180E-03   -0.65412E-04 13965   0.197E-01    0.480E-02
DAV:  17    -0.279654827594E+03   -0.85293E-05   -0.15743E-04  9945   0.224E-01    0.346E-02
DAV:  18    -0.279654857984E+03   -0.30390E-04   -0.10522E-04  7770   0.101E-01    0.196E-02
DAV:  19    -0.279654857284E+03    0.69947E-06   -0.17595E-05  5535   0.989E-02
   1 F= -.27965486E+03 E0= -.27965486E+03  d E =-.161151E-18  mag=    10.0001
```

Transport needs the bands' slopes within a few kT of each edge, which a uniform mesh smooths over where a valley is narrow. So the levels were found on a 6×6×4 mesh. No band bends sharply enough near an edge to need a finer spacing there. The mesh has 76 distinct k-points. 39 valence and 12 conduction levels come within 1.2 eV of the edges, and BoltzTraP2 fitted each by a Fourier series that reaches 97 Å in real space. The density, the levels and the fit took 942 s on 60 CPUs (Intel Xeon).

These are the levels in eV that VASP returned at those k-points, beginning with the nearest to either edge. V1 is the highest valence level and C1 the lowest conduction level.

| k | V3 | V2 | V1 | C1 | C2 | C3 |
| --- | --- | --- | --- | --- | --- | --- |
| (0, 0.167, 0) | −0.1868 | −0.1195 | −0.0739 | 1.7916 | 1.8353 | 1.8425 |
| (0, 0, 0) | −0.1549 | −0.1250 | −0.0740 | 1.7739 | 1.7966 | 1.8492 |
| (0.167, 0.5, −0.25) | −0.2145 | −0.2012 | −0.1899 | 1.7383 | 1.8022 | 1.8974 |
| (0.167, 0.5, 0) | −0.2117 | −0.2051 | −0.1700 | 1.7412 | 1.7999 | 1.8959 |
| (0.167, 0.5, 0.5) | −0.2440 | −0.2277 | −0.2141 | 1.7426 | 1.7981 | 1.8965 |
| (0.167, 0.333, −0.25) | −0.2276 | −0.1972 | −0.1796 | 1.7429 | 1.8322 | 1.8698 |
| (0.167, 0.5, 0.25) | −0.2308 | −0.2227 | −0.1839 | 1.7457 | 1.7956 | 1.8950 |
| (0.167, 0.333, 0.5) | −0.2313 | −0.2026 | −0.1994 | 1.7461 | 1.8312 | 1.8633 |
| (0.333, 0.5, −0.25) | −0.3301 | −0.2666 | −0.2279 | 1.7481 | 1.8092 | 1.8937 |
| (0, 0, 0.25) | −0.1510 | −0.1234 | −0.0877 | 1.7795 | 1.7882 | 1.8482 |
| (0.167, 0, 0) | −0.2198 | −0.1315 | −0.0878 | 1.7666 | 1.8143 | 1.8454 |
| (0.333, 0.5, 0) | −0.3035 | −0.2910 | −0.2481 | 1.7498 | 1.8076 | 1.8909 |
| (0.167, 0.333, 0) | −0.2194 | −0.2101 | −0.1944 | 1.7503 | 1.8285 | 1.8598 |
| (0.333, 0.5, 0.5) | −0.3365 | −0.2739 | −0.2613 | 1.7518 | 1.8073 | 1.8918 |
| (0, 0.5, 0) | −0.2265 | −0.2106 | −0.1681 | 1.7533 | 1.7790 | 1.9173 |
| (0.333, 0.5, 0.25) | −0.3006 | −0.2695 | −0.2634 | 1.7537 | 1.8059 | 1.8892 |
| (0.167, 0.333, 0.25) | −0.2161 | −0.1978 | −0.1825 | 1.7541 | 1.8267 | 1.8539 |
| (0, 0.5, 0.25) | −0.2389 | −0.2143 | −0.1794 | 1.7553 | 1.7762 | 1.9178 |
| (0, 0.333, −0.25) | −0.2099 | −0.1679 | −0.1593 | 1.7563 | 1.8335 | 1.8612 |
| (0, 0.5, 0.5) | −0.2466 | −0.2350 | −0.2034 | 1.7593 | 1.7714 | 1.9186 |
| (0, 0.333, 0.5) | −0.2039 | −0.1711 | −0.1671 | 1.7595 | 1.8291 | 1.8594 |
| (0.333, 0.333, −0.25) | −0.3140 | −0.2811 | −0.2789 | 1.7607 | 1.8104 | 1.8960 |
| (0, 0.167, 0.25) | −0.1674 | −0.1211 | −0.1005 | 1.7989 | 1.8353 | 1.8405 |
| (0, 0.333, 0) | −0.1826 | −0.1574 | −0.1305 | 1.7629 | 1.8281 | 1.8531 |
| (0.333, 0.333, 0.5) | −0.2998 | −0.2871 | −0.2719 | 1.7631 | 1.8099 | 1.8915 |
| (0, 0, 0.5) | −0.1432 | −0.1357 | −0.1024 | 1.7798 | 1.7849 | 1.8472 |
| (0.167, 0.167, 0.25) | −0.2283 | −0.1378 | −0.1043 | 1.7733 | 1.8293 | 1.8423 |
| (0.333, 0.333, 0) | −0.3099 | −0.2274 | −0.2266 | 1.7664 | 1.8086 | 1.8887 |
| (0, 0.333, 0.25) | −0.1749 | −0.1626 | −0.1263 | 1.7669 | 1.8225 | 1.8524 |
| (0, 0.167, −0.25) | −0.1653 | −0.1285 | −0.1071 | 1.7969 | 1.8274 | 1.8363 |
| (0.167, 0, 0.25) | −0.2277 | −0.1382 | −0.1071 | 1.7738 | 1.8061 | 1.8460 |
| (0.333, 0, 0) | −0.2331 | −0.2200 | −0.1875 | 1.7682 | 1.8258 | 1.8512 |
| (0.333, 0.333, 0.25) | −0.2971 | −0.2168 | −0.2100 | 1.7691 | 1.8080 | 1.8846 |
| (0.167, 0.167, 0) | −0.2463 | −0.1363 | −0.1195 | 1.7701 | 1.8328 | 1.8416 |
| (0.333, 0, 0.25) | −0.2235 | −0.2178 | −0.2094 | 1.7711 | 1.8259 | 1.8437 |
| (0.167, 0, −0.25) | −0.2113 | −0.1356 | −0.1104 | 1.7729 | 1.8063 | 1.8448 |
| (0.333, 0.167, 0.25) | −0.2745 | −0.2157 | −0.1914 | 1.7733 | 1.8357 | 1.8738 |
| (0.333, 0, −0.25) | −0.2155 | −0.2107 | −0.1777 | 1.7739 | 1.8264 | 1.8425 |
| (0.167, −0.167, 0) | −0.2150 | −0.1806 | −0.1131 | 1.8214 | 1.8365 | 1.8605 |
| (0.333, 0.167, 0) | −0.3018 | −0.1935 | −0.1899 | 1.7748 | 1.8382 | 1.8709 |
| (0.333, 0, 0.5) | −0.2244 | −0.2170 | −0.2095 | 1.7767 | 1.8266 | 1.8351 |
| (0.167, −0.167, 0.5) | −0.1757 | −0.1400 | −0.1169 | 1.8227 | 1.8399 | 1.8579 |
| (0.333, 0.167, 0.5) | −0.2616 | −0.2512 | −0.1958 | 1.7787 | 1.8296 | 1.8715 |
| (0.167, −0.167, 0.25) | −0.1835 | −0.1527 | −0.1184 | 1.8215 | 1.8389 | 1.8577 |
| (0.167, 0, 0.5) | −0.2043 | −0.1627 | −0.1476 | 1.7796 | 1.7978 | 1.8456 |
| (0.333, 0.167, −0.25) | −0.2529 | −0.2508 | −0.2182 | 1.7803 | 1.8318 | 1.8694 |
| (0, 0.167, 0.5) | −0.1487 | −0.1353 | −0.1196 | 1.8041 | 1.8266 | 1.8340 |
| (0.167, 0.167, −0.25) | −0.1925 | −0.1799 | −0.1765 | 1.7813 | 1.8257 | 1.8278 |
| (0.5, 0.5, 0) | −0.3541 | −0.2966 | −0.2735 | 1.7836 | 1.7875 | 1.8887 |
| (0.5, 0.5, 0.25) | −0.3277 | −0.2683 | −0.2633 | 1.7836 | 1.7888 | 1.8883 |
| (0.167, −0.333, 0.25) | −0.2317 | −0.2145 | −0.1774 | 1.7837 | 1.8098 | 1.8892 |
| (0.5, 0.5, 0.5) | −0.3281 | −0.2984 | −0.2668 | 1.7846 | 1.7889 | 1.8884 |
| (0.167, 0.167, 0.5) | −0.1800 | −0.1590 | −0.1422 | 1.7853 | 1.8225 | 1.8266 |
| (0.167, −0.333, 0.5) | −0.2552 | −0.2082 | −0.1915 | 1.7853 | 1.8081 | 1.8883 |
| (0.5, 0.167, 0) | −0.2884 | −0.2048 | −0.1987 | 1.7863 | 1.8507 | 1.8537 |
| (0.5, 0.167, 0.25) | −0.2616 | −0.2404 | −0.2001 | 1.7863 | 1.8483 | 1.8553 |
| (0.5, 0.167, −0.25) | −0.2535 | −0.2247 | −0.2138 | 1.7876 | 1.8453 | 1.8594 |
| (0.5, 0.167, 0.5) | −0.2376 | −0.2329 | −0.1938 | 1.7877 | 1.8434 | 1.8603 |
| (0.167, −0.167, −0.25) | −0.2155 | −0.1684 | −0.1277 | 1.8224 | 1.8392 | 1.8592 |
| (0.167, −0.333, 0) | −0.2220 | −0.1853 | −0.1346 | 1.7892 | 1.8053 | 1.8835 |
| (0.167, −0.333, −0.25) | −0.2431 | −0.1783 | −0.1406 | 1.7913 | 1.8030 | 1.8833 |
| (0.5, 0, 0) | −0.2593 | −0.2316 | −0.1876 | 1.7925 | 1.7933 | 1.8677 |
| (0.5, 0, 0.25) | −0.2618 | −0.2464 | −0.1916 | 1.7931 | 1.7955 | 1.8599 |
| (0.5, 0, 0.5) | −0.2791 | −0.2497 | −0.2211 | 1.7940 | 1.7974 | 1.8523 |
| (0.5, 0.333, 0) | −0.3300 | −0.2260 | −0.2151 | 1.7960 | 1.8027 | 1.8947 |
| (0.5, 0.333, 0.25) | −0.3100 | −0.2159 | −0.2005 | 1.7964 | 1.8037 | 1.8984 |
| (0.333, −0.333, 0) | −0.2602 | −0.2204 | −0.1721 | 1.7973 | 1.8057 | 1.9175 |
| (0.333, −0.333, −0.25) | −0.2830 | −0.2089 | −0.1652 | 1.7975 | 1.8064 | 1.9173 |
| (0.5, 0.333, −0.25) | −0.3228 | −0.2830 | −0.2784 | 1.7982 | 1.7991 | 1.8927 |
| (0.5, 0.333, 0.5) | −0.2988 | −0.2908 | −0.2682 | 1.7986 | 1.8000 | 1.8958 |
| (0.333, −0.333, 0.25) | −0.2713 | −0.2688 | −0.2213 | 1.8008 | 1.8016 | 1.9178 |
| (0.333, −0.333, 0.5) | −0.2959 | −0.2709 | −0.2176 | 1.8009 | 1.8025 | 1.9174 |
| (0.333, −0.167, 0) | −0.2737 | −0.2167 | −0.1712 | 1.8027 | 1.8442 | 1.8601 |
| (0.333, −0.167, −0.25) | −0.2355 | −0.2232 | −0.1687 | 1.8042 | 1.8463 | 1.8580 |
| (0.333, −0.167, 0.25) | −0.2052 | −0.1810 | −0.1723 | 1.8059 | 1.8456 | 1.8592 |
| (0.333, −0.167, 0.5) | −0.1867 | −0.1777 | −0.1533 | 1.8073 | 1.8463 | 1.8582 |

BoltzTraP2 returned −0.0677 eV for the valence band's top and 1.7287 eV for the conduction band's bottom. Their difference is a gap of 1.796 eV, against 1.205 eV in the run that relaxed the cell, which had rVV10 and other settings, and no Hubbard term. The gap is left as it is, with no hybrid's correction.

A series can swing between its points, so 40 further k-points beside the edges were calculated and kept out of the fit:

| k | V1 calculated | V1 fitted | C1 calculated | C1 fitted |
| --- | --- | --- | --- | --- |
| (0.012, −0.005, 0.011) | −0.0742 | −0.0738 | 1.7740 | 1.7740 |
| (0.009, 0.026, −0.028) | −0.0721 | −0.0729 | 1.7736 | 1.7746 |
| (−0.032, 0.016, 0.071) | −0.0743 | −0.0748 | 1.7753 | 1.7757 |
| (−0.059, 0.068, −0.057) | −0.0836 | −0.0730 | 1.7846 | 1.7861 |
| (0.012, −0.005, 0.261) | −0.0909 | −0.0884 | 1.7800 | 1.7798 |
| (0.009, 0.026, 0.222) | −0.0896 | −0.0855 | 1.7791 | 1.7800 |
| (−0.032, 0.016, 0.321) | −0.0896 | −0.0960 | 1.7828 | 1.7815 |
| (−0.059, 0.068, 0.193) | −0.0872 | −0.0877 | 1.7884 | 1.7897 |
| (0.012, 0.162, 0.011) | −0.0712 | −0.0732 | 1.7881 | 1.7891 |
| (0.009, 0.193, −0.028) | −0.0811 | −0.0829 | 1.7949 | 1.7892 |
| (−0.032, 0.183, 0.071) | −0.0806 | −0.0800 | 1.8030 | 1.7998 |
| (−0.059, 0.235, −0.057) | −0.0978 | −0.0966 | 1.8021 | 1.7989 |
| (0.012, 0.162, 0.261) | −0.0999 | −0.1005 | 1.7960 | 1.7970 |
| (0.009, 0.193, 0.222) | −0.0912 | −0.0969 | 1.8015 | 1.7946 |
| (−0.032, 0.183, 0.321) | −0.1253 | −0.1182 | 1.8105 | 1.8065 |
| (−0.059, 0.235, 0.193) | −0.1043 | −0.1036 | 1.8072 | 1.8028 |
| (0.178, −0.005, 0.011) | −0.0937 | −0.0942 | 1.7673 | 1.7671 |
| (0.175, 0.026, −0.028) | −0.0922 | −0.0915 | 1.7610 | 1.7624 |
| (0.135, 0.016, 0.071) | −0.0771 | −0.0755 | 1.7659 | 1.7670 |
| (0.108, 0.068, −0.057) | −0.0702 | −0.0762 | 1.7629 | 1.7680 |
| (0.178, 0.329, −0.239) | −0.1889 | −0.1850 | 1.7445 | 1.7444 |
| (0.175, 0.359, −0.278) | −0.1870 | −0.1913 | 1.7363 | 1.7364 |
| (0.135, 0.349, −0.179) | −0.1606 | −0.1735 | 1.7408 | 1.7413 |
| (0.108, 0.401, −0.307) | −0.1678 | −0.1877 | 1.7345 | 1.7359 |
| (0.178, 0.495, 0.011) | −0.1728 | −0.1751 | 1.7400 | 1.7400 |
| (0.175, −0.474, −0.028) | −0.1745 | −0.1667 | 1.7465 | 1.7449 |
| (0.135, −0.484, 0.071) | −0.1688 | −0.1629 | 1.7483 | 1.7470 |
| (0.108, −0.432, −0.057) | −0.1631 | −0.1494 | 1.7617 | 1.7569 |
| (0.178, 0.495, 0.261) | −0.1894 | −0.1893 | 1.7443 | 1.7446 |
| (0.175, −0.474, 0.222) | −0.1826 | −0.1828 | 1.7515 | 1.7482 |
| (0.135, −0.484, 0.321) | −0.1888 | −0.1891 | 1.7516 | 1.7493 |
| (0.108, −0.432, 0.193) | −0.1837 | −0.1726 | 1.7640 | 1.7549 |
| (0.178, 0.495, −0.489) | −0.2159 | −0.2168 | 1.7408 | 1.7407 |
| (0.175, −0.474, 0.472) | −0.2104 | −0.2120 | 1.7498 | 1.7471 |
| (0.135, −0.484, −0.429) | −0.2080 | −0.2049 | 1.7470 | 1.7472 |
| (0.108, −0.432, 0.443) | −0.2068 | −0.2002 | 1.7674 | 1.7568 |
| (0.178, 0.495, −0.239) | −0.1906 | −0.1920 | 1.7368 | 1.7363 |
| (0.175, −0.474, −0.278) | −0.1896 | −0.1881 | 1.7449 | 1.7440 |
| (0.135, −0.484, −0.179) | −0.1820 | −0.1717 | 1.7441 | 1.7447 |
| (0.108, −0.432, −0.307) | −0.1772 | −0.1727 | 1.7632 | 1.7590 |

Over all the bands, weighted by how near each level is to its edge, the root mean square miss is 7.3 meV. The series overshoots the calculated edges by 10 meV at most.

### Valleys and band edges

A valley is a minimum of a band's distance from the gap. Minima with a barrier of under 15 meV between them count as one valley, which is placed at a point of symmetry if it holds one, and its depth is that of its lowest point. These lie within 0.3 eV of their edge. Copies are those that symmetry makes, less any that are joined in that way, and more copies or bands hold more carriers at the same energy. Each band here holds one electron to a cell, since the two spins are counted apart.

| Carriers | k | Depth (eV) | Copies | Bands |
| --- | --- | --- | --- | --- |
| holes | (0, 0, 0) | 0.000 | 1 | 1 |
| holes | (0, 0, 0) | 0.043 | 1 | 1 |
| holes | (−0.033, −0.183, 0.417) | 0.090 | 2 | 1 |
| holes | (0, 0, 0) | 0.131 | 1 | 1 |
| holes | (0.017, 0.167, 0.5) | 0.146 | 2 | 1 |
| holes | (0, −0.15, −0.472) | 0.175 | 2 | 1 |
| holes | (0, 0, 0.5) | 0.204 | 1 | 1 |
| holes | (0, 0, 0) | 0.235 | 1 | 1 |
| holes | (0, 0.5, 0) | 0.242 | 1 | 1 |
| holes | (0, 0.5, 0.5) | 0.258 | 1 | 2 |
| electrons | (−0.217, −0.433, 0.25) | 0.000 | 2 | 1 |
| electrons | (0, 0.5, 0.5) | 0.043 | 1 | 1 |
| electrons | (0, 0, 0.5) | 0.056 | 1 | 1 |
| electrons | (0.5, 0, 0) | 0.065 | 1 | 1 |
| electrons | (−0.117, −0.167, 0.417) | 0.092 | 2 | 1 |
| electrons | (−0.133, 0.183, 0.472) | 0.134 | 2 | 1 |
| electrons | (0.5, 0.5, 0.5) | 0.193 | 1 | 1 |
| electrons | (0.5, 0.5, 0) | 0.217 | 1 | 1 |
| electrons | (0, 0, 0.5) | 0.292 | 1 | 1 |

The highest valence band is 0.22 eV wide among the calculated points, and the lowest conduction band 0.08 eV.

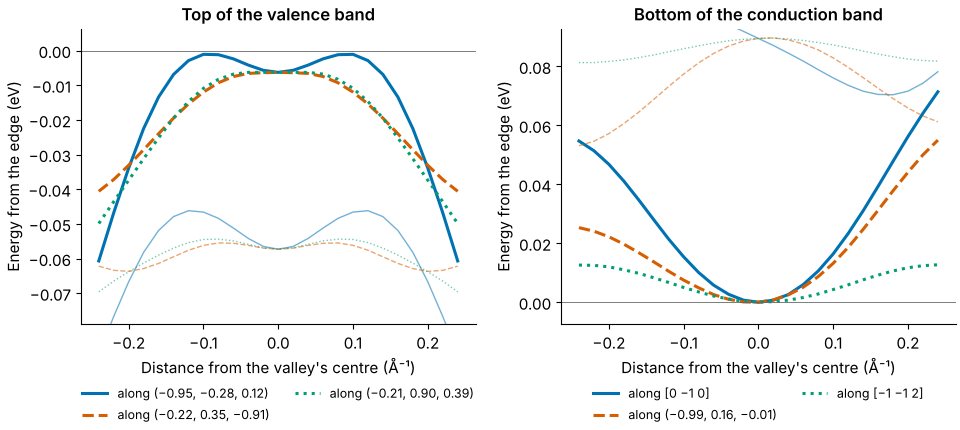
The interpolated bands of Li4Fe2SnBr14 (S72) near each edge, in r²SCAN+U, along the three principal axes of that side's conductivity. Thick lines are the band at the edge, and thin ones any of the next three that come into view. The two panels have their own scales.

The band at the holes' edge, in eV from that edge, through k = (0, 0, 0):

| Distance (Å⁻¹) | Along (−0.95, −0.28, 0.12) | Along (−0.22, 0.35, −0.91) | Along (−0.21, 0.90, 0.39) |
| --- | --- | --- | --- |
| −0.24 | −0.0607 | −0.0406 | −0.0499 |
| −0.22 | −0.0468 | −0.0372 | −0.0436 |
| −0.20 | −0.0339 | −0.0331 | −0.0374 |
| −0.18 | −0.0225 | −0.0286 | −0.0312 |
| −0.16 | −0.0134 | −0.0240 | −0.0252 |
| −0.14 | −0.0069 | −0.0195 | −0.0195 |
| −0.12 | −0.0029 | −0.0154 | −0.0147 |
| −0.10 | −0.0011 | −0.0120 | −0.0109 |
| −0.08 | −0.0012 | −0.0093 | −0.0083 |
| −0.06 | −0.0024 | −0.0075 | −0.0068 |
| −0.04 | −0.0042 | −0.0066 | −0.0063 |
| −0.02 | −0.0057 | −0.0064 | −0.0063 |
| 0.00 | −0.0063 | −0.0063 | −0.0063 |
| 0.02 | −0.0057 | −0.0064 | −0.0063 |
| 0.04 | −0.0042 | −0.0066 | −0.0063 |
| 0.06 | −0.0024 | −0.0075 | −0.0068 |
| 0.08 | −0.0012 | −0.0093 | −0.0083 |
| 0.10 | −0.0011 | −0.0120 | −0.0109 |
| 0.12 | −0.0029 | −0.0154 | −0.0147 |
| 0.14 | −0.0069 | −0.0195 | −0.0195 |
| 0.16 | −0.0134 | −0.0240 | −0.0252 |
| 0.18 | −0.0225 | −0.0286 | −0.0312 |
| 0.20 | −0.0339 | −0.0331 | −0.0374 |
| 0.22 | −0.0468 | −0.0372 | −0.0436 |
| 0.24 | −0.0607 | −0.0406 | −0.0499 |

Its rise is its mean move away from the gap at ±0.04 Å⁻¹, and a parabola has m/mₑ = 3.81 eV Å² × k² over that rise. These masses are the fitted series' at this one point, and the next section's average over all the warm carriers. A rise that is smaller than the fit's miss of 7.3 meV gives only a rough one.

| Along | Rise (meV) | Mass (mₑ) |
| --- | --- | --- |
| (−0.95, −0.28, 0.12) | −2.10 | bends towards the gap |
| (−0.22, 0.35, −0.91) | 0.30 | 20 |
| (−0.21, 0.90, 0.39) | 0.00 | flat |

The band at the electrons' edge, in eV from that edge, through k = (−0.217, −0.433, 0.25):

| Distance (Å⁻¹) | Along [0 −1 0] | Along (−0.99, 0.16, −0.01) | Along [−1 −1 2] |
| --- | --- | --- | --- |
| −0.24 | 0.0547 | 0.0253 | 0.0126 |
| −0.22 | 0.0514 | 0.0241 | 0.0125 |
| −0.20 | 0.0468 | 0.0222 | 0.0120 |
| −0.18 | 0.0411 | 0.0197 | 0.0110 |
| −0.16 | 0.0347 | 0.0168 | 0.0098 |
| −0.14 | 0.0280 | 0.0137 | 0.0083 |
| −0.12 | 0.0214 | 0.0105 | 0.0067 |
| −0.10 | 0.0154 | 0.0075 | 0.0050 |
| −0.08 | 0.0101 | 0.0049 | 0.0035 |
| −0.06 | 0.0058 | 0.0026 | 0.0021 |
| −0.04 | 0.0027 | 0.0010 | 0.0011 |
| −0.02 | 0.0007 | 0.0001 | 0.0003 |
| 0.00 | 0.0000 | 0.0000 | 0.0000 |
| 0.02 | 0.0007 | 0.0008 | 0.0002 |
| 0.04 | 0.0026 | 0.0025 | 0.0007 |
| 0.06 | 0.0060 | 0.0051 | 0.0016 |
| 0.08 | 0.0106 | 0.0087 | 0.0028 |
| 0.10 | 0.0164 | 0.0132 | 0.0043 |
| 0.12 | 0.0233 | 0.0186 | 0.0059 |
| 0.14 | 0.0310 | 0.0247 | 0.0076 |
| 0.16 | 0.0393 | 0.0312 | 0.0092 |
| 0.18 | 0.0478 | 0.0378 | 0.0106 |
| 0.20 | 0.0562 | 0.0441 | 0.0117 |
| 0.22 | 0.0641 | 0.0500 | 0.0124 |
| 0.24 | 0.0714 | 0.0550 | 0.0127 |

Its rises and masses are found in the same way. A rise that is smaller than the fit's miss gives only a rough mass.

| Along | Rise (meV) | Mass (mₑ) |
| --- | --- | --- |
| [0 −1 0] | 2.65 | 2.3 |
| (−0.99, 0.16, −0.01) | 1.75 | 3.5 |
| [−1 −1 2] | 0.90 | 6.8 |

### Effective masses

The mass that counts for conduction averages over every valley and band that the carriers occupy. With one time τ between collisions, σ = ne²τ/m, so the calculated σ/τ and n give the tensor 1/m without any knowledge of τ.

For holes at 300 K, BoltzTraP2 returned these densities and conductivities, with σ/τ in 10¹⁶ S/(m s):

| Fermi level into the band (eV) | Holes per cm³ | xx | xy | xz | yy | yz | zz |
| --- | --- | --- | --- | --- | --- | --- | --- |
| −0.250 | 1.10×10¹⁶ | 0.0093 | 0.0011 | −0.0003 | 0.0059 | −0.0004 | 0.0061 |
| −0.230 | 2.39×10¹⁶ | 0.0203 | 0.0023 | −0.0008 | 0.0127 | −0.0008 | 0.0133 |
| −0.210 | 5.18×10¹⁶ | 0.0439 | 0.0051 | −0.0016 | 0.0275 | −0.0017 | 0.0288 |
| −0.190 | 1.12×10¹⁷ | 0.0953 | 0.0110 | −0.0035 | 0.0597 | −0.0038 | 0.0624 |
| −0.170 | 2.43×10¹⁷ | 0.2065 | 0.0238 | −0.0076 | 0.1294 | −0.0082 | 0.1352 |
| −0.150 | 5.27×10¹⁷ | 0.4475 | 0.0515 | −0.0165 | 0.2804 | −0.0178 | 0.2928 |
| −0.130 | 1.14×10¹⁸ | 0.9689 | 0.1115 | −0.0357 | 0.6072 | −0.0386 | 0.6335 |
| −0.110 | 2.47×10¹⁸ | 2.0951 | 0.2411 | −0.0767 | 1.3129 | −0.0837 | 1.3677 |
| −0.090 | 5.33×10¹⁸ | 4.5175 | 0.5201 | −0.1635 | 2.8310 | −0.1812 | 2.9400 |
| −0.070 | 1.14×10¹⁹ | 9.6831 | 1.1157 | −0.3413 | 6.0688 | −0.3918 | 6.2600 |
| −0.050 | 2.43×10¹⁹ | 20.5043 | 2.3659 | −0.6831 | 12.8543 | −0.8435 | 13.0765 |
| −0.030 | 5.04×10¹⁹ | 42.4134 | 4.9027 | −1.2533 | 26.6083 | −1.7947 | 26.3389 |

Between those rows, the 1.0×10¹⁷ holes per cm³ of a net doping of 10¹⁷ have this σ/τ, in the same unit:

```
    0.084860     0.009769    -0.003142
    0.009769     0.053182    -0.003378
   -0.003142    -0.003378     0.055551
```

Dividing by ne²/mₑ = 0.2818, also in that unit, gives 1/m in 1/mₑ:

```
    0.30114     0.03467    -0.01115
    0.03467     0.18873    -0.01199
   -0.01115    -0.01199     0.19713
```

Its principal masses are 3.2 along (0.95, 0.28, −0.12), 5.0 along (0.22, −0.34, 0.91) and 5.7 along (−0.21, 0.90, 0.38). The conductivity mass of grains side by side is their harmonic mean, 4.37 mₑ. The Fermi level lies 0.193 eV from the edge, inside the gap, where one parabolic band of free electrons would hold 1.44×10¹⁶ per cm³. The density-of-states mass is therefore (1.00×10¹⁷/1.44×10¹⁶)^(2/3) = 3.65 mₑ.

With four different tenths of the k-points left out of the fit, though never the two at the edges, the conductivity mass is 4.562, 4.395, 4.469 and 4.347. Its largest change, 0.20 mₑ, is taken as the error from the sampling.

For electrons at 300 K, BoltzTraP2 returned these densities and conductivities, with σ/τ in 10¹⁶ S/(m s):

| Fermi level into the band (eV) | Electrons per cm³ | xx | xy | xz | yy | yz | zz |
| --- | --- | --- | --- | --- | --- | --- | --- |
| −0.276 | 1.01×10¹⁶ | 0.0019 | 0.0004 | 0.0000 | 0.0045 | 0.0000 | 0.0003 |
| −0.256 | 2.19×10¹⁶ | 0.0041 | 0.0010 | 0.0000 | 0.0097 | 0.0000 | 0.0006 |
| −0.236 | 4.75×10¹⁶ | 0.0090 | 0.0021 | 0.0001 | 0.0211 | −0.0001 | 0.0012 |
| −0.216 | 1.03×10¹⁷ | 0.0195 | 0.0045 | 0.0001 | 0.0457 | −0.0002 | 0.0026 |
| −0.196 | 2.23×10¹⁷ | 0.0422 | 0.0097 | 0.0003 | 0.0991 | −0.0004 | 0.0056 |
| −0.176 | 4.84×10¹⁷ | 0.0914 | 0.0210 | 0.0007 | 0.2148 | −0.0009 | 0.0121 |
| −0.156 | 1.05×10¹⁸ | 0.1980 | 0.0455 | 0.0014 | 0.4653 | −0.0019 | 0.0263 |
| −0.136 | 2.27×10¹⁸ | 0.4286 | 0.0987 | 0.0031 | 1.0072 | −0.0040 | 0.0569 |
| −0.116 | 4.91×10¹⁸ | 0.9262 | 0.2135 | 0.0067 | 2.1773 | −0.0086 | 0.1229 |
| −0.096 | 1.06×10¹⁹ | 1.9941 | 0.4612 | 0.0142 | 4.6918 | −0.0185 | 0.2640 |
| −0.076 | 2.28×10¹⁹ | 4.2605 | 0.9920 | 0.0298 | 10.0423 | −0.0393 | 0.5617 |
| −0.056 | 4.87×10¹⁹ | 8.9587 | 2.1146 | 0.0600 | 21.1970 | −0.0813 | 1.1708 |

Between those rows, the 1.0×10¹⁷ electrons per cm³ of a net doping of 10¹⁷ have this σ/τ, in the same unit:

```
    0.018903     0.004345     0.000137
    0.004345     0.044407    -0.000177
    0.000137    -0.000177     0.002513
```

Dividing by ne²/mₑ = 0.2818, also in that unit, gives 1/m in 1/mₑ:

```
    0.06708     0.01542     0.00049
    0.01542     0.15759    -0.00063
    0.00049    -0.00063     0.00892
```

Its principal masses are 6.2 along [0 1 0], 15 along (0.99, −0.16, 0.01) and over 30 along [−1 −1 2]. The conductivity mass of grains side by side is their harmonic mean, 12.8 mₑ. The Fermi level lies 0.217 eV from the edge, inside the gap, where one parabolic band of free electrons would hold 5.64×10¹⁵ per cm³. The density-of-states mass is therefore (1.00×10¹⁷/5.64×10¹⁵)^(2/3) = 6.80 mₑ.

With four different tenths of the k-points left out of the fit, though never the two at the edges, the conductivity mass is 13.18, 13.02, 13.09 and 13.34. Its largest change, 0.49 mₑ, is taken as the error from the sampling. BoltzTraP2's four fits and sums, for both carriers, took 27 s on 4 CPUs (AMD EPYC).

Hotter carriers reach further from the edge, where a band is no longer a parabola and other valleys begin:

| Carriers | T (K) | Lightest | Middle | Heaviest | Conductivity mass | Density-of-states mass |
| --- | --- | --- | --- | --- | --- | --- |
| holes | 300 | 3.20 | 5.03 | 5.70 | 4.37 | 3.65 |
| holes | 600 | 4.87 | 7.81 | 9.89 | 6.91 | 4.74 |
| holes | 900 | 6.66 | 10.9 | 14.2 | 9.61 | 5.42 |
| electrons | 300 | 6.24 | 15.5 | over 30 | 12.8 | 6.80 |
| electrons | 600 | 11.4 | over 30 | over 30 | 24.4 | 7.02 |
| electrons | 900 | 16.8 | over 30 | over 30 | over 30 | 6.69 |

### The undoped crystal

A band holds carriers as N = 2(m kT/2πħ²)^(3/2) levels at its edge would, with m the density-of-states mass above. Heat then excites nᵢ = √(N_c N_v) exp(−E_g/2kT) of each kind. The gap is 1.796 eV, as these bands have it, and is kept at its value for atoms at rest.

| T (K) | N_c (per cm³) | N_v (per cm³) | E_g/2kT | nᵢ (per cm³) | Fermi level above the valence top (eV) |
| --- | --- | --- | --- | --- | --- |
| 300 | 4.45×10²⁰ | 1.75×10²⁰ | 34.74 | 2.27×10⁵ | 0.886 |
| 600 | 1.32×10²¹ | 7.33×10²⁰ | 17.37 | 2.81×10¹³ | 0.883 |
| 900 | 2.26×10²¹ | 1.65×10²¹ | 11.58 | 1.80×10¹⁶ | 0.886 |

### Limits

A mass's error bar is its largest change when a tenth of the k-points is left out of the fit. That covers the sampling alone, and not the functional or the model. Two of the electrons' bands meet within 0.1 eV of the edge. The series rounds such a crossing, which can move the mass by more than its error bar. Spin–orbit coupling is left out of S72, though heavy elements make up much of a band edge in the run that relaxed the cell, so that side's mass is uncertain. Any open shell's filling is the one in which the run settled, and wasn't compared with others. No Boltzmann mobility is given. Moments that heat has disordered would scatter the carriers and change their bands, which this calculation leaves out. Whether the crystal can be doped is a question for its defects.

## Thermoelectric transport in Li4Fe2SnBr14 (S72)

The bands are VASP's, in r²SCAN, with a Hubbard U where the polymorph has one.

The values are those of state S72, which stands for the polymorph. The bands, and any rates of scattering, are those of the calculation of the carriers.

### From the bands alone

The Seebeck coefficient S is the mean entropy that a carrier takes with it, over its charge. It depends on how the time between collisions changes with energy, and not on its size, so with few carriers, all of one kind, the bands nearly settle it. Rigid bands are filled to each doping. Two simple models show how much it hangs on the scattering: one time for all carriers, and a rate in proportion to the density of states, as sound waves give. σ/τ is the conductivity for each second of that one time. A mean S is tr(σS)/tr σ, in which each direction counts by its conductivity, so off-diagonal terms can put it outside the three entries shown. The second model's rate can turn the sign of S, which is that model's doing and no prediction. Where heat excites about as many carriers as the doping gives, electrons and holes cancel in S, which then hangs on the gap and on the ratio of their times.

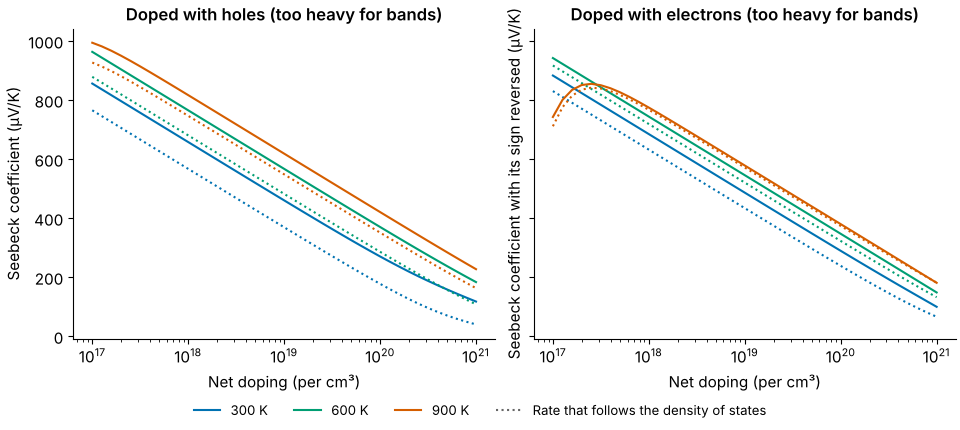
The Seebeck coefficient of Li4Fe2SnBr14 (S72) from its bands alone, for grains side by side. Solid lines give every carrier the same time between collisions, and dotted ones a rate of scattering in proportion to the density of states. Where the carriers are too heavy for bands, the values are only formal.

With holes, which are too heavy for band transport, so that these are formal values, BoltzTraP2's sums give the following, with S in μV/K:

| T (K) | Net doping per cm³ | Fermi level into the band (eV) | S xx | S yy | S zz | Mean S | Mean S in the second model | σ/τ (S/(m s)) |
| --- | --- | --- | --- | --- | --- | --- | --- | --- |
| 300 | 10¹⁷ | −0.193 | +871 | +874 | +819 | +856 | +765 | 6.45×10¹⁴ |
| 300 | 3×10¹⁷ | −0.165 | +776 | +780 | +724 | +761 | +671 | 1.94×10¹⁵ |
| 300 | 10¹⁸ | −0.133 | +672 | +676 | +621 | +658 | +567 | 6.45×10¹⁵ |
| 300 | 3×10¹⁸ | −0.105 | +578 | +582 | +526 | +563 | +473 | 1.93×10¹⁶ |
| 300 | 10¹⁹ | −0.074 | +475 | +479 | +424 | +460 | +369 | 6.42×10¹⁶ |
| 300 | 3×10¹⁹ | −0.044 | +381 | +386 | +332 | +368 | +276 | 1.91×10¹⁷ |
| 300 | 10²⁰ | −0.010 | +282 | +287 | +237 | +270 | +178 | 6.17×10¹⁷ |
| 300 | 3×10²⁰ | +0.025 | +198 | +204 | +166 | +191 | +99 | 1.71×10¹⁸ |
| 300 | 10²¹ | +0.074 | +118 | +120 | +118 | +118 | +40 | 4.80×10¹⁸ |
| 600 | 10¹⁷ | −0.460 | +970 | +964 | +952 | +963 | +879 | 4.08×10¹⁴ |
| 600 | 3×10¹⁷ | −0.403 | +875 | +870 | +857 | +869 | +784 | 1.22×10¹⁵ |
| 600 | 10¹⁸ | −0.341 | +772 | +766 | +754 | +765 | +680 | 4.08×10¹⁵ |
| 600 | 3×10¹⁸ | −0.284 | +677 | +672 | +659 | +671 | +586 | 1.22×10¹⁶ |
| 600 | 10¹⁹ | −0.222 | +573 | +568 | +556 | +567 | +482 | 4.07×10¹⁶ |
| 600 | 3×10¹⁹ | −0.165 | +479 | +474 | +462 | +473 | +388 | 1.22×10¹⁷ |
| 600 | 10²⁰ | −0.101 | +376 | +371 | +360 | +370 | +286 | 4.01×10¹⁷ |
| 600 | 3×10²⁰ | −0.041 | +284 | +278 | +271 | +279 | +197 | 1.16×10¹⁸ |
| 600 | 10²¹ | +0.031 | +188 | +179 | +181 | +184 | +108 | 3.48×10¹⁸ |
| 900 | 10¹⁷ | −0.751 | +1006 | +965 | +1006 | +994 | +927 | 3.05×10¹⁴ |
| 900 | 3×10¹⁷ | −0.668 | +923 | +912 | +916 | +918 | +848 | 8.84×10¹⁴ |
| 900 | 10¹⁸ | −0.574 | +821 | +814 | +813 | +817 | +747 | 2.93×10¹⁵ |
| 900 | 3×10¹⁸ | −0.489 | +726 | +719 | +718 | +722 | +652 | 8.80×10¹⁵ |
| 900 | 10¹⁹ | −0.396 | +622 | +616 | +615 | +619 | +548 | 2.93×10¹⁶ |
| 900 | 3×10¹⁹ | −0.310 | +528 | +521 | +520 | +524 | +454 | 8.77×10¹⁶ |
| 900 | 10²⁰ | −0.216 | +424 | +418 | +417 | +421 | +351 | 2.90×10¹⁷ |
| 900 | 3×10²⁰ | −0.129 | +331 | +324 | +324 | +327 | +259 | 8.53×10¹⁷ |
| 900 | 10²¹ | −0.028 | +230 | +223 | +226 | +227 | +163 | 2.66×10¹⁸ |

With four different tenths of the k-points left out of the fit, the mean S at 300 K and 10¹⁹ holes per cm³ is +460.8, +459.7, +458.9 and +452.4.

With electrons, which are too heavy for band transport, so that these are formal values, BoltzTraP2's sums give the following, with S in μV/K:

| T (K) | Net doping per cm³ | Fermi level into the band (eV) | S xx | S yy | S zz | Mean S | Mean S in the second model | σ/τ (S/(m s)) |
| --- | --- | --- | --- | --- | --- | --- | --- | --- |
| 300 | 10¹⁷ | −0.217 | −870 | −890 | −850 | −883 | −830 | 2.19×10¹⁴ |
| 300 | 3×10¹⁷ | −0.189 | −775 | −796 | −756 | −788 | −736 | 6.58×10¹⁴ |
| 300 | 10¹⁸ | −0.158 | −672 | −692 | −652 | −685 | −632 | 2.19×10¹⁵ |
| 300 | 3×10¹⁸ | −0.129 | −577 | −597 | −557 | −590 | −537 | 6.57×10¹⁵ |
| 300 | 10¹⁹ | −0.098 | −473 | −494 | −454 | −486 | −434 | 2.18×10¹⁶ |
| 300 | 3×10¹⁹ | −0.069 | −379 | −399 | −360 | −392 | −340 | 6.49×10¹⁶ |
| 300 | 10²⁰ | −0.037 | −276 | −297 | −258 | −289 | −239 | 2.10×10¹⁷ |
| 300 | 3×10²⁰ | −0.005 | −183 | −205 | −170 | −198 | −150 | 5.78×10¹⁷ |
| 300 | 10²¹ | +0.037 | −84 | −108 | −80 | −100 | −66 | 1.49×10¹⁸ |
| 600 | 10¹⁷ | −0.491 | −936 | −946 | −926 | −942 | −917 | 1.15×10¹⁴ |
| 600 | 3×10¹⁷ | −0.434 | −842 | −852 | −831 | −848 | −823 | 3.46×10¹⁴ |
| 600 | 10¹⁸ | −0.371 | −738 | −748 | −728 | −744 | −719 | 1.15×10¹⁵ |
| 600 | 3×10¹⁸ | −0.315 | −643 | −653 | −633 | −649 | −624 | 3.46×10¹⁵ |
| 600 | 10¹⁹ | −0.252 | −540 | −549 | −530 | −546 | −521 | 1.15×10¹⁶ |
| 600 | 3×10¹⁹ | −0.195 | −445 | −455 | −435 | −451 | −426 | 3.44×10¹⁶ |
| 600 | 10²⁰ | −0.132 | −341 | −351 | −332 | −347 | −323 | 1.13×10¹⁷ |
| 600 | 3×10²⁰ | −0.073 | −247 | −256 | −238 | −252 | −230 | 3.24×10¹⁷ |
| 600 | 10²¹ | −0.001 | −146 | −151 | −137 | −148 | −132 | 9.25×10¹⁷ |
| 900 | 10¹⁷ | −0.775 | −581 | −871 | +74 | −743 | −711 | 8.96×10¹³ |
| 900 | 3×10¹⁷ | −0.692 | −833 | −868 | −678 | −852 | −840 | 2.38×10¹⁴ |
| 900 | 10¹⁸ | −0.599 | −778 | −776 | −757 | −775 | −767 | 7.83×10¹⁴ |
| 900 | 3×10¹⁸ | −0.514 | −687 | −682 | −678 | −682 | −675 | 2.34×10¹⁵ |
| 900 | 10¹⁹ | −0.420 | −583 | −578 | −575 | −578 | −572 | 7.81×10¹⁵ |
| 900 | 3×10¹⁹ | −0.335 | −489 | −483 | −481 | −484 | −477 | 2.33×10¹⁶ |
| 900 | 10²⁰ | −0.240 | −385 | −379 | −377 | −380 | −374 | 7.70×10¹⁶ |
| 900 | 3×10²⁰ | −0.153 | −291 | −284 | −284 | −285 | −280 | 2.24×10¹⁷ |
| 900 | 10²¹ | −0.050 | −190 | −179 | −183 | −181 | −182 | 6.68×10¹⁷ |

With four different tenths of the k-points left out of the fit, the mean S at 300 K and 10¹⁹ electrons per cm³ is −486.2, −486.0, −486.4 and −485.8.

### Limits

The error bar on a Seebeck coefficient from the bands alone is its largest change when a tenth of the k-points is left out of the fit. That covers the sampling alone, and not the functional or the model. Two of the electrons' bands meet within 0.1 eV of the edge. The series rounds such a crossing, which can move the mass by more than its error bar. Spin–orbit coupling is left out of S72, though heavy elements make up much of a band edge in the run that relaxed the cell, so that side's mass is uncertain. U − J is 2.2 eV on Fe d, as fixed by matching HSE06's moment in this compound. The moments were started parallel, as in the lowest of the calculated orders that fit this cell, though those were compared in another arrangement of the atoms, and the cell ended with 10.0 μB. That state is kept at every temperature. That parts the two spins' edges by 46 meV for holes and 572 meV for electrons. Once heat disorders the moments both spins would count alike, which can double a band's effective density of states and add up to (k/e) ln 2 to the size of its Seebeck coefficient. Any open shell's filling is the one in which the run settled, and wasn't compared with others. No power factor is given. Moments that heat has disordered would scatter the carriers and change their bands, which this calculation leaves out. The holes are so heavy that they may hop, and the Seebeck coefficient of a band then doesn't apply. The electrons are so heavy that they may hop, and the Seebeck coefficient of a band then doesn't apply. The bands are taken as rigid, and as they are at 0 K. Whether the crystal can be doped so far, or survives these temperatures, isn't decided here.
